# Simulated properties of Nb5Ag3Cl28, polymorph S4

The nominal charges in Nb5Ag3Cl28 are Nb +5, Ag +1 and Cl -1. A structure search gave the polymorphs and their orderings their names. “The learned potential” is the interatomic potential of that search. These logs supplement a report on the compound, whose other calculations supply the inputs that aren't derived here.

S4, an ordered state, as relaxed in r²SCAN+rVV10 with no U, in fractional coordinates:
P1; a 6.302, b 11.155, c 13.554, α 89.9, β 89.7, γ 73.9
Nb 0.289 0.453 0.237
Nb 0.882 0.269 0.652
Nb 0.724 0.583 0.807
Nb 0.016 0.978 0.992
Nb 0.578 0.844 0.450
Ag 0.851 0.322 0.095
Ag 0.961 0.118 0.354
Ag 0.500 0.035 0.215
Cl 0.435 0.805 0.296
Cl 0.135 0.084 0.673
Cl 0.716 0.921 0.587
Cl 0.350 0.065 0.427
Cl 0.272 0.068 0.924
Cl 0.747 0.903 0.080
Cl 0.721 0.237 0.505
Cl 0.124 0.359 0.571
Cl 0.225 0.364 0.080
Cl 0.585 0.245 0.251
Cl 0.850 0.912 0.346
Cl 0.824 0.651 0.459
Cl 0.878 0.616 0.952
Cl 0.476 0.769 0.780
Cl 0.733 0.175 0.981
Cl 0.097 0.069 0.157
Cl 0.278 0.797 0.032
Cl 0.910 0.916 0.844
Cl 0.297 0.794 0.534
Cl 0.028 0.635 0.209
Cl 0.478 0.492 0.885
Cl 0.001 0.626 0.713
Cl 0.604 0.217 0.739
Cl 0.989 0.354 0.809
Cl 0.565 0.524 0.152
Cl 0.043 0.356 0.312
Cl 0.404 0.505 0.387
Cl 0.613 0.493 0.650
Nb has 6 Cl at 2.25–2.63 Å; Ag has 5 or 6 Cl at 2.52–3.00 Å.
By those neighbours, the Nb polyhedra share edges with one another and form isolated groups; the Ag polyhedra share corners and edges with one another and form chains. All the bonds between cations and anions together form chains.

A calculation below may use another cell or other axes, or relax the structure again.

## Charges and bonding of Nb5Ag3Cl28 in polymorph S4

It is one ordered structure, in space group P1.

Bader's analysis divides space at the surfaces across which the electron density has no gradient, so that each nucleus has a basin. The basins were found in the density of all electrons, rebuilt from the projector-augmented waves, with the weights of Yu and Trinkle in critic2. The smooth valence density was then added up in them, since a grid can't resolve the cusps at the nuclei.

The cell has 36 atoms, and these vectors in Å, which fix the axes x, y and z and all fractional coordinates: a₁ = (6.3024, -0.0293, 0.0008); a₂ = (-3.1656, 10.7342, 0.0195); a₃ = (-0.0706, -0.0345, 13.5538). The density is that of r²SCAN+rVV10 in VASP at 600 eV, on a 3×2×2 mesh of k-points, and is tabulated on a grid of 96×160×200 points.

```
       N       E                     dE             d eps       ncg     rms          rms(c)
DAV:   1    -0.397417457382E+03   -0.39742E+03   -0.11269E+01  4168   0.173E+01    0.377E+01
DAV:   2    -0.397248858351E+03    0.16860E+00   -0.10148E+00  4624   0.678E+00    0.206E+01
DAV:   3    -0.397300840782E+03   -0.51982E-01   -0.40974E-01  4648   0.399E+00    0.802E+00
DAV:   4    -0.397201580201E+03    0.99261E-01   -0.14312E-01  4328   0.233E+00    0.363E+00
DAV:   5    -0.397204951194E+03   -0.33710E-02   -0.32918E-02  4344   0.878E-01    0.200E+00
DAV:   6    -0.397205551557E+03   -0.60036E-03   -0.59943E-03  4608   0.313E-01    0.123E+00
DAV:   7    -0.397205751901E+03   -0.20034E-03   -0.12120E-03  4376   0.184E-01    0.110E+00
DAV:   8    -0.397205561798E+03    0.19010E-03   -0.49823E-04  4496   0.105E-01    0.254E-01
DAV:   9    -0.397205537955E+03    0.23843E-04   -0.13191E-04  3832   0.375E-02    0.123E-01
DAV:  10    -0.397205520499E+03    0.17457E-04   -0.60120E-05  3600   0.288E-02    0.464E-02
DAV:  11    -0.397205520545E+03   -0.46544E-07   -0.19214E-05  2000   0.205E-02
   1 F= -.39720552E+03 E0= -.39720552E+03  d E =-.554615E-77
```

This is critic2's table, with the atoms in order of atomic number. Volumes are in bohr³, each of 0.14818 Å³. The last column has the valence electrons in each basin, and the columns cp, ncp and mult, which label the sites, aren't used. Nor are Pop and Lap, the sums of the whole density and its Laplacian, which the cusps spoil.

```
* Integrated atomic properties
# Integrable properties 1 to 4
# Id   cp   ncp   Name  Z   mult     Volume            Pop             Lap          electrons
  1    1    1      Cl   17  --   1.91167674E+02  1.79069508E+01 -5.79886059E-01  7.52859590E+00
  2    2    2      Cl   17  --   2.03358573E+02  1.70753889E+01  1.59682471E+00  7.41737948E+00
  3    3    3      Cl   17  --   2.07718611E+02  1.71623050E+01  4.05005616E-01  7.48812469E+00
  4    4    4      Cl   17  --   1.77989884E+02  1.71532163E+01 -1.59583051E+00  7.58498888E+00
  5    5    5      Cl   17  --   2.06444159E+02  1.77364100E+01 -8.37249795E-03  7.47881389E+00
  6    6    6      Cl   17  --   1.84850050E+02  1.72045241E+01  1.84863751E-01  7.53179800E+00
  7    7    7      Cl   17  --   1.85617302E+02  1.97348190E+01 -7.12227799E-03  7.47636867E+00
  8    8    8      Cl   17  --   2.02013060E+02  1.70570422E+01  3.37770948E-02  7.46969855E+00
  9    9    9      Cl   17  --   1.85723099E+02  1.73122783E+01 -3.12489729E-02  7.54432169E+00
  10   10   10     Cl   17  --   1.61736465E+02  1.73788779E+01  1.73712266E-02  7.60221765E+00
  11   11   11     Cl   17  --   1.75018014E+02  1.81269903E+01  2.02563696E-01  7.57434196E+00
  12   12   12     Cl   17  --   2.02766113E+02  1.71781576E+01  2.83854241E+00  7.45315056E+00
  13   13   13     Cl   17  --   2.00062381E+02  1.68688045E+01 -2.62519932E-01  7.44154952E+00
  14   14   14     Cl   17  --   2.05922436E+02  1.74949160E+01  1.23215933E+00  7.42225924E+00
  15   15   15     Cl   17  --   1.79612201E+02  1.91650621E+01  3.39633814E-01  7.53409391E+00
  16   16   16     Cl   17  --   1.65851924E+02  1.78071420E+01 -4.26615927E-01  7.61019876E+00
  17   17   17     Cl   17  --   2.01862634E+02  1.69352228E+01 -8.60666276E-02  7.46564552E+00
  18   18   18     Cl   17  --   2.04290959E+02  1.71025619E+01 -2.13540634E-01  7.44657637E+00
  19   19   19     Cl   17  --   2.09174610E+02  1.77376722E+01 -2.84662985E-01  7.46247641E+00
  20   20   20     Cl   17  --   1.95977132E+02  1.70627141E+01  4.52094782E-01  7.41918412E+00
  21   21   21     Cl   17  --   2.03831645E+02  1.77882770E+01  4.12359815E-01  7.48095986E+00
  22   22   22     Cl   17  --   2.04765777E+02  1.73665310E+01  4.74244540E-01  7.46773696E+00
  23   23   23     Cl   17  --   2.05010862E+02  1.77426316E+01 -5.17192714E-02  7.46579875E+00
  24   24   24     Cl   17  --   1.87052183E+02  1.78879888E+01  1.38739703E+00  7.57688383E+00
  25   25   25     Cl   17  --   1.83879620E+02  1.70706161E+01 -3.31805858E-01  7.51121891E+00
  26   26   26     Cl   17  --   1.85083760E+02  1.73656550E+01  1.03340276E-01  7.52789573E+00
  27   27   27     Cl   17  --   2.04482831E+02  1.71078910E+01 -3.65338125E-02  7.44751349E+00
  28   28   28     Cl   17  --   1.86692767E+02  1.90371109E+01 -3.97712456E-01  7.58069979E+00
  29   29   29     Nb   41  --   7.48473279E+01  3.69512628E+01 -3.89833998E-01  1.05924150E+01
  30   30   30     Nb   41  --   7.53612872E+01  3.70004559E+01 -1.43683822E+00  1.06028245E+01
  31   31   31     Nb   41  --   7.54196032E+01  3.70234133E+01 -2.87297897E+00  1.06005812E+01
  32   32   32     Nb   41  --   7.47938681E+01  3.69531028E+01 -2.16447365E-01  1.05889485E+01
  33   33   33     Nb   41  --   7.45527323E+01  3.74040563E+01 -1.44733229E+00  1.05813687E+01
  34   34   34     Ag   47  --   1.35287669E+02  4.47491760E+01  5.30507373E-01  1.83494989E+01
  35   35   35     Ag   47  --   1.28449325E+02  4.49543360E+01  8.70138586E-01  1.83297452E+01
  36   36   36     Ag   47  --   1.32625502E+02  4.47203552E+01 -4.03755372E-01  1.83441263E+01
------------------------------------------------------------------------------------------------
  Sum                            6.17929404E+03  8.12323916E+02 -2.14104845E-11  3.17999999E+02
```

critic2 took 11.8 s, reading the grids included, with 16 threads (AMD EPYC).

The basins hold 318.000 of the cell's 318 valence electrons, and fill 915.68 of its 915.68 Å³. An atom's charge is the valence count that the calculation gives it, less the electrons N in its basin. Its radius is that of a sphere of the basin's volume.

| Site | Atoms | Fractional position | Valence | N | Charge (e) | Volume (Å³) | Radius (Å) |
| --- | --- | --- | --- | --- | --- | --- | --- |
| Nb1 | 1 | 0.257 0.547 0.237 | 13 | 10.592 | +2.408 | 11.09 | 1.38 |
| Nb2 | 1 | 0.849 0.731 0.652 | 13 | 10.603 | +2.397 | 11.17 | 1.39 |
| Nb3 | 1 | 0.694 0.417 0.807 | 13 | 10.601 | +2.399 | 11.18 | 1.39 |
| Nb4 | 1 | 0.006 0.022 0.992 | 13 | 10.589 | +2.411 | 11.08 | 1.38 |
| Nb5 | 1 | 0.578 0.156 0.450 | 13 | 10.581 | +2.419 | 11.05 | 1.38 |
| Ag1 | 1 | 0.827 0.678 0.095 | 19 | 18.349 | +0.651 | 20.05 | 1.69 |
| Ag2 | 1 | 0.921 0.882 0.354 | 19 | 18.330 | +0.670 | 19.03 | 1.66 |
| Ag3 | 1 | 0.465 0.965 0.215 | 19 | 18.344 | +0.656 | 19.65 | 1.67 |
| Cl1 | 1 | 0.761 0.195 0.296 | 7 | 7.529 | -0.529 | 28.33 | 1.89 |
| Cl2 | 1 | 0.781 0.916 0.673 | 7 | 7.417 | -0.417 | 30.13 | 1.93 |
| Cl3 | 1 | 0.363 0.079 0.587 | 7 | 7.488 | -0.488 | 30.78 | 1.94 |
| Cl4 | 1 | 0.585 0.935 0.427 | 7 | 7.585 | -0.585 | 26.38 | 1.85 |
| Cl5 | 1 | 0.660 0.932 0.924 | 7 | 7.479 | -0.479 | 30.59 | 1.94 |
| Cl6 | 1 | 0.350 0.097 0.080 | 7 | 7.532 | -0.532 | 27.39 | 1.87 |
| Cl7 | 1 | 0.042 0.763 0.505 | 7 | 7.476 | -0.476 | 27.51 | 1.87 |
| Cl8 | 1 | 0.517 0.641 0.571 | 7 | 7.470 | -0.470 | 29.94 | 1.93 |
| Cl9 | 1 | 0.410 0.636 0.080 | 7 | 7.544 | -0.544 | 27.52 | 1.87 |
| Cl10 | 1 | 0.170 0.755 0.251 | 7 | 7.602 | -0.602 | 23.97 | 1.79 |
| Cl11 | 1 | 0.237 0.088 0.346 | 7 | 7.574 | -0.574 | 25.93 | 1.84 |
| Cl12 | 1 | 0.525 0.349 0.459 | 7 | 7.453 | -0.453 | 30.05 | 1.93 |
| Cl13 | 1 | 0.506 0.384 0.952 | 7 | 7.441 | -0.441 | 29.65 | 1.92 |
| Cl14 | 1 | 0.756 0.231 0.780 | 7 | 7.422 | -0.422 | 30.51 | 1.94 |
| Cl15 | 1 | 0.092 0.825 0.981 | 7 | 7.534 | -0.534 | 26.62 | 1.85 |
| Cl16 | 1 | 0.835 0.931 0.157 | 7 | 7.610 | -0.610 | 24.58 | 1.80 |
| Cl17 | 1 | 0.925 0.203 0.032 | 7 | 7.466 | -0.466 | 29.91 | 1.93 |
| Cl18 | 1 | 0.174 0.084 0.844 | 7 | 7.447 | -0.447 | 30.27 | 1.93 |
| Cl19 | 1 | 0.908 0.206 0.534 | 7 | 7.463 | -0.463 | 31.00 | 1.95 |
| Cl20 | 1 | 0.337 0.365 0.209 | 7 | 7.419 | -0.419 | 29.04 | 1.91 |
| Cl21 | 1 | 0.029 0.508 0.885 | 7 | 7.481 | -0.481 | 30.20 | 1.93 |
| Cl22 | 1 | 0.373 0.374 0.713 | 7 | 7.468 | -0.468 | 30.34 | 1.93 |
| Cl23 | 1 | 0.179 0.783 0.739 | 7 | 7.466 | -0.466 | 30.38 | 1.94 |
| Cl24 | 1 | 0.657 0.646 0.809 | 7 | 7.577 | -0.577 | 27.72 | 1.88 |
| Cl25 | 1 | 0.911 0.476 0.152 | 7 | 7.511 | -0.511 | 27.25 | 1.87 |
| Cl26 | 1 | 0.601 0.644 0.312 | 7 | 7.528 | -0.528 | 27.43 | 1.87 |
| Cl27 | 1 | 0.091 0.495 0.387 | 7 | 7.447 | -0.447 | 30.30 | 1.93 |
| Cl28 | 1 | 0.894 0.507 0.650 | 7 | 7.581 | -0.581 | 27.67 | 1.88 |

For an error bar the charges were found again in r²SCAN with lighter settings: 500 eV, a 2×1×1 mesh, a grid of 80×144×160 points and no rVV10.

```
* Integrated atomic properties
# Integrable properties 1 to 4
# Id   cp   ncp   Name  Z   mult     Volume            Pop             Lap          electrons
  1    1    1      Cl   17  --   1.91108409E+02  1.73522587E+01 -1.03010096E-01  7.52863365E+00
  2    2    2      Cl   17  --   2.03688486E+02  1.69714043E+01 -7.60448617E-01  7.41834380E+00
  3    3    3      Cl   17  --   2.07462081E+02  1.77251894E+01 -4.58871603E-02  7.48786220E+00
  4    4    4      Cl   17  --   1.78237958E+02  1.72430697E+01 -1.82399824E-01  7.58841480E+00
  5    5    5      Cl   17  --   2.06248722E+02  1.84649179E+01  1.57597080E-01  7.47921515E+00
  6    6    6      Cl   17  --   1.84667321E+02  2.01454552E+01 -4.58756094E-02  7.53278230E+00
  7    7    7      Cl   17  --   1.85041998E+02  1.74017792E+01  4.51382758E-01  7.47513957E+00
  8    8    8      Cl   17  --   2.01805295E+02  1.68274202E+01 -8.51763845E-02  7.46945128E+00
  9    9    9      Cl   17  --   1.85429869E+02  1.71786371E+01 -9.45764611E-01  7.54514940E+00
  10   10   10     Cl   17  --   1.62200880E+02  1.72612507E+01  8.15555166E-01  7.60509462E+00
  11   11   11     Cl   17  --   1.74968199E+02  1.70810705E+01 -3.33379931E-01  7.57540054E+00
  12   12   12     Cl   17  --   2.03227194E+02  1.70948882E+01  3.40539257E-01  7.45522548E+00
  13   13   13     Cl   17  --   1.99762013E+02  1.67767422E+01  4.08985680E-01  7.44096575E+00
  14   14   14     Cl   17  --   2.06272861E+02  1.71034007E+01  1.33831002E+00  7.42337193E+00
  15   15   15     Cl   17  --   1.79779431E+02  1.73810020E+01 -1.55991527E+00  7.53658225E+00
  16   16   16     Cl   17  --   1.65480698E+02  1.85601004E+01 -2.98014670E+00  7.60929672E+00
  17   17   17     Cl   17  --   2.02262154E+02  1.82407595E+01 -1.39890771E+00  7.46765761E+00
  18   18   18     Cl   17  --   2.04092240E+02  1.99140598E+01 -3.67877711E-01  7.44638302E+00
  19   19   19     Cl   17  --   2.09011841E+02  1.67418504E+01  1.46603043E-01  7.46280281E+00
  20   20   20     Cl   17  --   1.96413253E+02  1.67951109E+01 -1.05152752E+00  7.42130579E+00
  21   21   21     Cl   17  --   2.03539828E+02  1.71371497E+01  1.11373489E-02  7.48051528E+00
  22   22   22     Cl   17  --   2.04686738E+02  1.86881152E+01 -6.07236776E-01  7.46817586E+00
  23   23   23     Cl   17  --   2.04840143E+02  1.70077837E+01  2.60262753E-01  7.46583287E+00
  24   24   24     Cl   17  --   1.87133971E+02  1.68507558E+01  1.80801948E+00  7.57761119E+00
  25   25   25     Cl   17  --   1.84082036E+02  1.70815510E+01  3.44357624E-01  7.51443477E+00
  26   26   26     Cl   17  --   1.85015417E+02  1.84680550E+01 -3.25151605E-01  7.52903724E+00
  27   27   27     Cl   17  --   2.04260004E+02  1.75623928E+01 -2.01977878E-01  7.44735774E+00
  28   28   28     Cl   17  --   1.86826433E+02  1.76240556E+01  1.08631330E+00  7.58196966E+00
  29   29   29     Nb   41  --   7.48274458E+01  3.72626210E+01  3.50214199E-01  1.05881228E+01
  30   30   30     Nb   41  --   7.53878524E+01  3.71237974E+01 -7.02932350E-01  1.05992778E+01
  31   31   31     Nb   41  --   7.54492278E+01  3.72524030E+01 -2.53287299E+00  1.05979144E+01
  32   32   32     Nb   41  --   7.47978146E+01  3.68240035E+01  2.98255158E+00  1.05849036E+01
  33   33   33     Nb   41  --   7.45410035E+01  3.75004257E+01  1.72258972E-01  1.05765438E+01
  34   34   34     Ag   47  --   1.35491707E+02  4.47106471E+01  1.85354686E+00  1.83479368E+01
  35   35   35     Ag   47  --   1.28571558E+02  4.46135993E+01  1.43370920E-01  1.83284706E+01
  36   36   36     Ag   47  --   1.32681960E+02  4.44234542E+01  1.55948270E+00  1.83428181E+01
------------------------------------------------------------------------------------------------
  Sum                            6.17929404E+03  8.12391177E+02 -5.95701266E-12  3.18000001E+02
```

critic2 took 11.6 s, reading the grids included, with 16 threads (Intel(R) Xeon(R) Processor).

Then they were found with those settings in the hybrid HSE06.

```
       N       E                     dE             d eps       ncg     rms          rms(c)
DAV:   1    -0.177920343263E+03   -0.17792E+03   -0.67456E+00   992   0.138E+01    0.288E+01
DAV:   2    -0.177915342891E+03    0.50004E-02   -0.73995E-01  1112   0.362E+00    0.220E+01
DAV:   3    -0.177916824582E+03   -0.14817E-02   -0.13694E-01  1240   0.172E+00    0.146E+01
DAV:   4    -0.177924144937E+03   -0.73204E-02   -0.32719E-02  1080   0.935E-01    0.945E+00
DAV:   5    -0.177922681939E+03    0.14630E-02   -0.70841E-03   904   0.422E-01    0.660E+00
DAV:   6    -0.177923815752E+03   -0.11338E-02   -0.30509E-03   696   0.221E-01    0.469E+00
DAV:   7    -0.177924771282E+03   -0.95553E-03   -0.21927E-03   608   0.200E-01    0.335E+00
DAV:   8    -0.177925272727E+03   -0.50144E-03   -0.54329E-04   464   0.146E-01    0.245E+00
DAV:   9    -0.177925592203E+03   -0.31948E-03   -0.46827E-04   432   0.137E-01    0.180E+00
DAV:  10    -0.177925828047E+03   -0.23584E-03   -0.73583E-04   440   0.129E-01    0.112E+00
DAV:  11    -0.177925988929E+03   -0.16088E-03   -0.29506E-04   392   0.101E-01    0.802E-01
DAV:  12    -0.177926093916E+03   -0.10499E-03   -0.21362E-04   392   0.985E-02    0.586E-01
DAV:  13    -0.177926162738E+03   -0.68822E-04   -0.18594E-04   392   0.810E-02    0.423E-01
DAV:  14    -0.177926208338E+03   -0.45599E-04   -0.12960E-04   392   0.764E-02
   1 F= -.17792621E+03 E0= -.17792621E+03  d E =-.682672E-27
```

```
* Integrated atomic properties
# Integrable properties 1 to 4
# Id   cp   ncp   Name  Z   mult     Volume            Pop             Lap          electrons
  1    1    1      Cl   17  --   1.91263703E+02  1.73622129E+01  6.29484339E-02  7.53840893E+00
  2    2    2      Cl   17  --   2.03770370E+02  1.69804160E+01 -6.64032697E-01  7.42746552E+00
  3    3    3      Cl   17  --   2.07595180E+02  1.77365899E+01 -4.14478800E-02  7.49902407E+00
  4    4    4      Cl   17  --   1.78345758E+02  1.72497642E+01 -1.84742775E-01  7.59476531E+00
  5    5    5      Cl   17  --   2.06429861E+02  1.84750462E+01  1.95355524E-01  7.48934236E+00
  6    6    6      Cl   17  --   1.84716918E+02  2.01534808E+01 -1.70407633E-02  7.54061284E+00
  7    7    7      Cl   17  --   1.85088553E+02  1.74094620E+01  4.45075424E-01  7.48282833E+00
  8    8    8      Cl   17  --   2.01901597E+02  1.68373775E+01 -7.21236181E-02  7.48009911E+00
  9    9    9      Cl   17  --   1.85599521E+02  1.71860544E+01 -6.16367984E-01  7.55250101E+00
  10   10   10     Cl   17  --   1.62267230E+02  1.72654926E+01  7.75852810E-01  7.60884026E+00
  11   11   11     Cl   17  --   1.75037394E+02  1.70878798E+01 -4.48321332E-01  7.58178907E+00
  12   12   12     Cl   17  --   2.03316774E+02  1.71058129E+01  4.28181616E-01  7.46584024E+00
  13   13   13     Cl   17  --   1.99922492E+02  1.67874582E+01  4.15057275E-01  7.45189625E+00
  14   14   14     Cl   17  --   2.06360145E+02  1.71139916E+01  1.46568915E+00  7.43406716E+00
  15   15   15     Cl   17  --   1.79911871E+02  1.73889477E+01 -1.53630611E+00  7.54440469E+00
  16   16   16     Cl   17  --   1.65580684E+02  1.85643906E+01 -3.11434488E+00  7.61307061E+00
  17   17   17     Cl   17  --   2.02349369E+02  1.82504502E+01 -1.38694450E+00  7.47721448E+00
  18   18   18     Cl   17  --   2.04112917E+02  1.99238997E+01 -4.09608492E-01  7.45601883E+00
  19   19   19     Cl   17  --   2.09183812E+02  1.67534352E+01  1.36870566E-01  7.47397207E+00
  20   20   20     Cl   17  --   1.96438436E+02  1.68033026E+01 -9.51123011E-01  7.42924330E+00
  21   21   21     Cl   17  --   2.03758104E+02  1.71482450E+01 -1.11809895E-02  7.49232933E+00
  22   22   22     Cl   17  --   2.04814546E+02  1.86997179E+01 -5.91523971E-01  7.48039485E+00
  23   23   23     Cl   17  --   2.04921256E+02  1.70180026E+01  2.70563739E-01  7.47671127E+00
  24   24   24     Cl   17  --   1.87102166E+02  1.68569510E+01  1.84054361E+00  7.58475795E+00
  25   25   25     Cl   17  --   1.84120803E+02  1.70895049E+01  4.19309056E-01  7.52215768E+00
  26   26   26     Cl   17  --   1.85190480E+02  1.84757837E+01 -3.24939848E-01  7.53651484E+00
  27   27   27     Cl   17  --   2.04321339E+02  1.75717159E+01 -2.10041280E-01  7.45673284E+00
  28   28   28     Cl   17  --   1.86660044E+02  1.76298991E+01  9.72406349E-01  7.58884418E+00
  29   29   29     Nb   41  --   7.44687692E+01  3.72030469E+01  3.19302073E-01  1.05284400E+01
  30   30   30     Nb   41  --   7.50878408E+01  3.70677359E+01 -7.07724568E-01  1.05438244E+01
  31   31   31     Nb   41  --   7.51950155E+01  3.72002318E+01 -2.65184148E+00  1.05462126E+01
  32   32   32     Nb   41  --   7.44610918E+01  3.67657226E+01  2.91862406E+00  1.05268456E+01
  33   33   33     Nb   41  --   7.42225549E+01  3.74439745E+01  8.89356400E-02  1.05199986E+01
  34   34   34     Ag   47  --   1.35021319E+02  4.47207103E+01  1.40725754E+00  1.83574397E+01
  35   35   35     Ag   47  --   1.28448232E+02  4.46308979E+01  4.70587651E-02  1.83447660E+01
  36   36   36     Ag   47  --   1.32307894E+02  4.44340961E+01  1.73062454E+00  1.83526270E+01
------------------------------------------------------------------------------------------------
  Sum                            6.17929404E+03  8.12391701E+02 -1.77822201E-11  3.18000001E+02
```

The error bar is the root of the sum of the squares of the two changes in each element's mean. It covers the settings and the choice between these two functionals, and not the choice of how to divide space.

| Element | First run (e) | Lighter settings (e) | HSE06 (e) | ± |
| --- | --- | --- | --- | --- |
| Nb | +2.407 | +2.411 | +2.467 | 0.056 |
| Ag | +0.659 | +0.660 | +0.648 | 0.012 |
| Cl | -0.500 | -0.501 | -0.510 | 0.009 |

Hirshfeld's rule divides space otherwise. It shares the density at each point among the atoms in proportion to their free, neutral densities, and usually gives smaller charges. Here it was applied to the smooth valence density of the first run.

```
* Integrated atomic properties
# Integrable properties 1 to 4
# Id   cp   ncp   Name  Z   mult     Volume            Pop             Lap          electrons
  1    1    1      Cl   17  --   1.68633975E+02  1.75451002E+01 -6.72251796E-01  7.17019278E+00
  2    2    2      Cl   17  --   1.82720237E+02  1.67375772E+01 -5.78850223E-01  7.08321341E+00
  3    3    3      Cl   17  --   1.84861396E+02  1.68279740E+01 -6.04984310E-01  7.15711041E+00
  4    4    4      Cl   17  --   1.52953273E+02  1.67535212E+01 -6.92773637E-01  7.18894518E+00
  5    5    5      Cl   17  --   1.83666451E+02  1.73990039E+01 -6.12852922E-01  7.14478054E+00
  6    6    6      Cl   17  --   1.61646595E+02  1.68317630E+01 -6.31526201E-01  7.16277969E+00
  7    7    7      Cl   17  --   1.62436382E+02  1.93619052E+01 -6.55855805E-01  7.10747796E+00
  8    8    8      Cl   17  --   1.81284759E+02  1.67276897E+01 -5.85130132E-01  7.14371339E+00
  9    9    9      Cl   17  --   1.62081327E+02  1.69312322E+01 -6.36458414E-01  7.16700276E+00
  10   10   10     Cl   17  --   1.37257375E+02  1.69540697E+01 -7.39690783E-01  7.18131572E+00
  11   11   11     Cl   17  --   1.51328846E+02  1.77292322E+01 -6.90120480E-01  7.18034634E+00
  12   12   12     Cl   17  --   1.81455771E+02  1.68433487E+01 -5.89801833E-01  7.12183625E+00
  13   13   13     Cl   17  --   1.78066751E+02  1.65271510E+01 -5.98882665E-01  7.10349194E+00
  14   14   14     Cl   17  --   1.84182544E+02  1.71538805E+01 -5.95011488E-01  7.08488402E+00
  15   15   15     Cl   17  --   1.58238952E+02  1.87894418E+01 -6.33297148E-01  7.16226326E+00
  16   16   16     Cl   17  --   1.39296062E+02  1.73773247E+01 -7.62740313E-01  7.18421531E+00
  17   17   17     Cl   17  --   1.79951798E+02  1.65987572E+01 -5.96527835E-01  7.13261224E+00
  18   18   18     Cl   17  --   1.82932716E+02  1.67656937E+01 -5.92559509E-01  7.11323855E+00
  19   19   19     Cl   17  --   1.86629578E+02  1.74006341E+01 -6.04004375E-01  7.12888338E+00
  20   20   20     Cl   17  --   1.76646903E+02  1.67304576E+01 -5.66858814E-01  7.09052537E+00
  21   21   21     Cl   17  --   1.81533068E+02  1.74526643E+01 -6.13227332E-01  7.14871504E+00
  22   22   22     Cl   17  --   1.84220804E+02  1.70374511E+01 -5.90671772E-01  7.14203315E+00
  23   23   23     Cl   17  --   1.84335083E+02  1.74145454E+01 -5.89694469E-01  7.14108430E+00
  24   24   24     Cl   17  --   1.63398008E+02  1.74502802E+01 -8.61427286E-01  7.14347959E+00
  25   25   25     Cl   17  --   1.62492123E+02  1.66979173E+01 -6.16095500E-01  7.14234680E+00
  26   26   26     Cl   17  --   1.60596143E+02  1.69832136E+01 -7.14812020E-01  7.14914531E+00
  27   27   27     Cl   17  --   1.83271801E+02  1.67750664E+01 -5.84274566E-01  7.11816104E+00
  28   28   28     Cl   17  --   1.63959211E+02  1.86038947E+01 -8.61085600E-01  7.15173909E+00
  29   29   29     Nb   41  --   1.77354981E+02  3.87242009E+01  3.23223049E+00  1.23472248E+01
  30   30   30     Nb   41  --   1.81521811E+02  3.87615592E+01  3.23181791E+00  1.23458331E+01
  31   31   31     Nb   41  --   1.83231033E+02  3.87860244E+01  3.20769091E+00  1.23451502E+01
  32   32   32     Nb   41  --   1.79243822E+02  3.87317466E+01  3.25487946E+00  1.23494841E+01
  33   33   33     Nb   41  --   1.78812067E+02  3.91913045E+01  3.27244218E+00  1.23504521E+01
  34   34   34     Ag   47  --   1.69177214E+02  4.51787815E+01  5.95505405E-01  1.87753279E+01
  35   35   35     Ag   47  --   1.63846135E+02  4.53945964E+01  6.45703978E-01  1.87660270E+01
  36   36   36     Ag   47  --   1.66029045E+02  4.51549114E+01  6.31196903E-01  1.87749674E+01
------------------------------------------------------------------------------------------------
  Sum                            6.17929404E+03  8.12323916E+02 -4.36998437E-10  3.17999999E+02
```

critic2 took 14.5 s, reading the grids included, with 16 threads (AMD EPYC).

| Element | Valence | Mean N | Hirshfeld charge (e) | Bader charge (e) |
| --- | --- | --- | --- | --- |
| Nb | 13 | 12.348 | +0.652 | +2.407 |
| Ag | 19 | 18.772 | +0.228 | +0.659 |
| Cl | 7 | 7.141 | -0.141 | -0.500 |

The nominal charges are oxidation states that were assumed with the composition, and not calculated, so they need not be this structure's. Against them the mean Bader charges are Nb +2.41 for +5 (48%), Ag +0.66 for +1 (66%) and Cl -0.50 for -1 (50%).

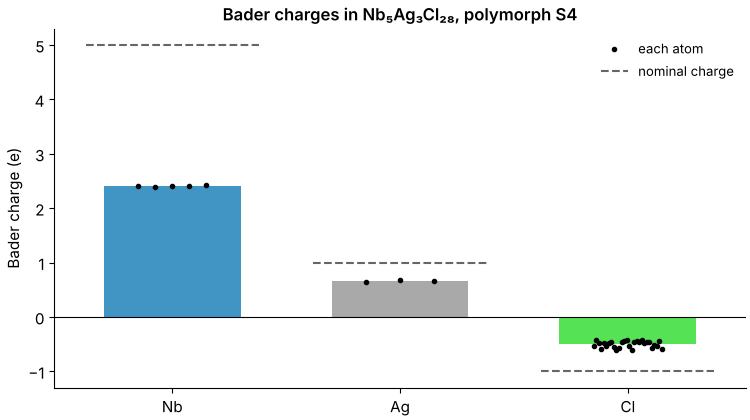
The Bader charge of each atom (dots) and each element's mean (bars), with the assumed nominal charges (dashed).

Neighbours are pairs with no third atom in the sphere that they span, and within 1.2 times either atom's nearest distance, with each distance scaled by the two covalent radii. A contact with under a fifth of the density of the densest one between the same elements is left out, as is one whose line dips twice. Along each pair's straight line the density of all electrons was interpolated, and its least value found. That lies close to the bond critical point of an unbent bond. It is low where closed shells touch, and higher where electrons are shared. Its place divides the distance into two radii.

| Pair | Distance (Å) | In the cell | Least density (e/Å³) | First radius (Å) | Second radius (Å) |
| --- | --- | --- | --- | --- | --- |
| Nb3–Cl14 | 2.254 | 1 | 0.775 | 1.10 | 1.15 |
| Nb2–Cl2 | 2.255 | 1 | 0.773 | 1.10 | 1.15 |
| Nb1–Cl20 | 2.262 | 1 | 0.766 | 1.11 | 1.15 |
| Nb3–Cl13 | 2.272 | 1 | 0.749 | 1.11 | 1.16 |
| Nb4–Cl18 | 2.276 | 1 | 0.742 | 1.12 | 1.16 |
| Nb5–Cl12 | 2.284 | 1 | 0.730 | 1.12 | 1.16 |
| Nb1–Cl27 | 2.286 | 1 | 0.726 | 1.12 | 1.17 |
| Nb5–Cl19 | 2.290 | 1 | 0.720 | 1.12 | 1.17 |
| Nb4–Cl17 | 2.297 | 1 | 0.711 | 1.13 | 1.17 |
| Nb4–Cl5 | 2.309 | 1 | 0.694 | 1.13 | 1.18 |
| Nb2–Cl23 | 2.312 | 1 | 0.687 | 1.13 | 1.18 |
| Nb3–Cl22 | 2.313 | 1 | 0.687 | 1.13 | 1.18 |
| Nb2–Cl7 | 2.314 | 1 | 0.683 | 1.13 | 1.18 |
| Nb2–Cl8 | 2.314 | 1 | 0.684 | 1.13 | 1.18 |
| Nb5–Cl3 | 2.317 | 1 | 0.681 | 1.14 | 1.18 |
| Nb3–Cl21 | 2.320 | 1 | 0.679 | 1.14 | 1.18 |
| Nb1–Cl26 | 2.355 | 1 | 0.624 | 1.13 | 1.22 |
| Nb5–Cl1 | 2.370 | 1 | 0.612 | 1.14 | 1.23 |
| Nb1–Cl25 | 2.385 | 1 | 0.591 | 1.14 | 1.24 |
| Nb4–Cl6 | 2.398 | 1 | 0.570 | 1.15 | 1.25 |
| Nb4–Cl15 | 2.421 | 1 | 0.548 | 1.16 | 1.26 |
| Nb1–Cl9 | 2.432 | 1 | 0.536 | 1.17 | 1.26 |
| Nb5–Cl11 | 2.492 | 1 | 0.469 | 1.20 | 1.30 |
| Nb2–Cl24 | 2.502 | 1 | 0.459 | 1.20 | 1.30 |
| Nb5–Cl4 | 2.506 | 1 | 0.456 | 1.20 | 1.30 |
| Nb3–Cl28 | 2.532 | 1 | 0.431 | 1.22 | 1.32 |
| Nb1–Cl10 | 2.552 | 1 | 0.408 | 1.22 | 1.33 |
| Nb4–Cl16 | 2.569 | 1 | 0.393 | 1.23 | 1.34 |
| Nb2–Cl28 | 2.604 | 1 | 0.366 | 1.25 | 1.35 |
| Nb3–Cl24 | 2.631 | 1 | 0.344 | 1.24 | 1.39 |
| Ag1–Cl15 | 2.523 | 1 | 0.369 | 1.24 | 1.29 |
| Ag1–Cl9 | 2.537 | 1 | 0.359 | 1.24 | 1.29 |
| Ag2–Cl4 | 2.558 | 1 | 0.345 | 1.25 | 1.30 |
| Ag2–Cl11 | 2.575 | 1 | 0.331 | 1.26 | 1.31 |
| Ag1–Cl25 | 2.580 | 1 | 0.328 | 1.26 | 1.32 |
| Ag3–Cl6 | 2.584 | 1 | 0.324 | 1.27 | 1.32 |
| Ag3–Cl10 | 2.590 | 1 | 0.321 | 1.27 | 1.32 |
| Ag3–Cl16 | 2.594 | 1 | 0.319 | 1.27 | 1.32 |
| Ag2–Cl7 | 2.664 | 1 | 0.273 | 1.31 | 1.36 |
| Ag2–Cl10 | 2.785 | 1 | 0.211 | 1.36 | 1.42 |
| Ag2–Cl16 | 2.814 | 1 | 0.199 | 1.38 | 1.44 |
| Ag3–Cl11 | 2.871 | 1 | 0.183 | 1.41 | 1.46 |
| Ag2–Cl26 | 2.900 | 1 | 0.164 | 1.42 | 1.48 |
| Ag3–Cl1 | 2.924 | 1 | 0.163 | 1.43 | 1.49 |
| Ag1–Cl16 | 2.942 | 1 | 0.157 | 1.44 | 1.50 |
| Ag1–Cl10 | 2.961 | 1 | 0.151 | 1.45 | 1.51 |
| Ag3–Cl4 | 3.000 | 1 | 0.142 | 1.47 | 1.53 |

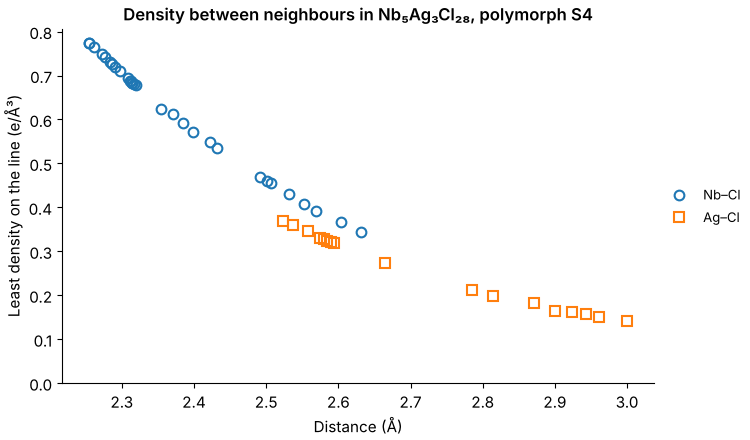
The least electron density on the straight line between each pair of neighbours, against their distance.

This is the density in e/Å³ along the densest contact of each pair of elements, against the share of the way from the first atom to the second.

| Share | Nb–Cl, 2.25 Å | Ag–Cl, 2.52 Å |
| --- | --- | --- |
| 0.15 | 22.6 | 18.4 |
| 0.20 | 7.7 | 11 |
| 0.25 | 4.81 | 5.29 |
| 0.30 | 2.94 | 2.37 |
| 0.35 | 1.73 | 1.11 |
| 0.40 | 1.09 | 0.594 |
| 0.45 | 0.823 | 0.402 |
| 0.50 | 0.779 | 0.373 |
| 0.55 | 0.877 | 0.446 |
| 0.60 | 1.08 | 0.614 |
| 0.65 | 1.38 | 0.891 |
| 0.70 | 1.74 | 1.29 |
| 0.75 | 2.08 | 1.74 |
| 0.80 | 2.83 | 2.23 |
| 0.85 | 8.67 | 5.08 |

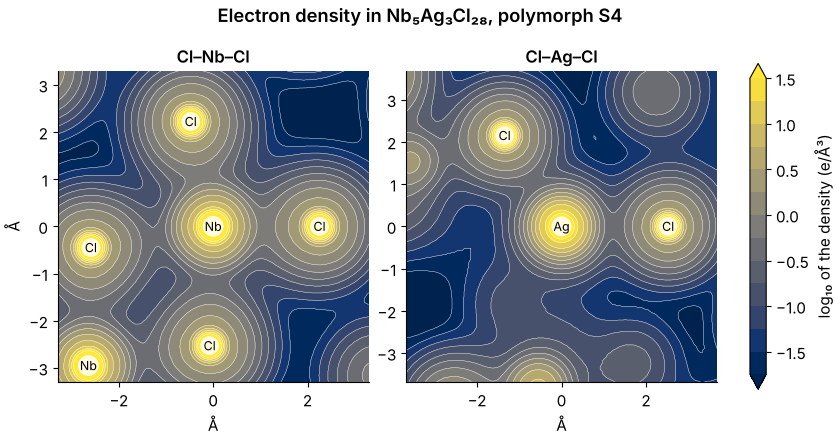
The density of all electrons in planes through Cl–Nb–Cl and Cl–Ag–Cl, with contours a quarter of a decade apart. Atoms within 0.35 Å of a plane are labelled.

The electron localisation function, ELF, is near 1 where electrons pair, 0.5 in a uniform gas, and near 0 between closed shells. It was found from the smooth valence orbitals on a grid of 40×70×84 points, so it is only qualitative near a nucleus, and means nothing inside the cores. These are its values along the same lines.

| Share | Nb–Cl | Ag–Cl |
| --- | --- | --- |
| 0.25 | 0.83 | 0.59 |
| 0.30 | 0.77 | 0.48 |
| 0.35 | 0.59 | 0.32 |
| 0.40 | 0.37 | 0.17 |
| 0.45 | 0.30 | 0.12 |
| 0.50 | 0.42 | 0.18 |
| 0.55 | 0.63 | 0.43 |
| 0.60 | 0.77 | 0.71 |
| 0.65 | 0.83 | 0.84 |
| 0.70 | 0.82 | 0.87 |
| 0.75 | 0.78 | 0.85 |

| Pair | Mean ELF where the density is least |
| --- | --- |
| Nb–Cl | 0.33 |
| Ag–Cl | 0.12 |

Its maxima above 0.6 that lie over 0.45 Å from every nucleus mark bonding pairs, lone pairs, or the closed outer shell of an anion or a cation. One this close to a heavy atom can lie inside its core. In a void with almost no density the function is unreliable. Those over 0.5 Å beyond the nearest atom's covalent radius aren't listed. This is the highest beside each site.

| Nearest site | ELF | Fractional position | Distance (Å) | Next nearest | Its distance (Å) |
| --- | --- | --- | --- | --- | --- |
| Cl28 | 0.91 | 0.025 0.514 0.655 | 0.81 | Nb3 | 2.92 |
| Cl24 | 0.91 | 0.525 0.643 0.810 | 0.82 | Nb2 | 2.93 |
| Cl7 | 0.91 | 0.175 0.786 0.512 | 0.81 | Nb2 | 2.74 |
| Cl4 | 0.91 | 0.525 0.886 0.464 | 0.77 | Ag2 | 2.92 |
| Cl11 | 0.91 | 0.200 0.143 0.321 | 0.79 | Cl20 | 2.83 |
| Cl6 | 0.90 | 0.350 0.157 0.107 | 0.77 | Cl20 | 2.73 |
| Cl9 | 0.90 | 0.400 0.700 0.071 | 0.75 | Ag1 | 2.79 |
| Cl15 | 0.90 | 0.225 0.829 0.988 | 0.83 | Cl5 | 2.79 |
| Cl13 | 0.90 | 0.375 0.371 0.952 | 0.80 | Nb3 | 2.76 |
| Cl25 | 0.90 | 0.900 0.429 0.107 | 0.80 | Cl17 | 2.77 |
| Cl2 | 0.90 | 0.675 0.929 0.655 | 0.76 | Nb2 | 2.74 |
| Cl21 | 0.90 | 0.125 0.557 0.857 | 0.79 | Nb3 | 2.80 |
| Cl14 | 0.90 | 0.700 0.186 0.738 | 0.78 | Nb3 | 2.77 |
| Cl22 | 0.90 | 0.325 0.414 0.679 | 0.77 | Cl8 | 2.87 |
| Cl8 | 0.90 | 0.475 0.571 0.560 | 0.76 | Nb2 | 2.80 |
| Cl23 | 0.90 | 0.225 0.743 0.774 | 0.76 | Nb2 | 2.85 |
| Cl17 | 0.90 | 0.000 0.243 0.071 | 0.76 | Nb4 | 2.71 |
| Cl3 | 0.90 | 0.275 0.014 0.583 | 0.78 | Nb5 | 2.78 |
| Cl19 | 0.90 | 0.025 0.229 0.512 | 0.77 | Nb5 | 2.82 |
| Cl1 | 0.90 | 0.875 0.186 0.298 | 0.76 | Nb5 | 2.75 |
| Cl18 | 0.90 | 0.300 0.100 0.833 | 0.78 | Nb4 | 2.81 |
| Cl26 | 0.90 | 0.625 0.614 0.357 | 0.74 | Nb1 | 2.75 |
| Cl12 | 0.90 | 0.425 0.357 0.488 | 0.78 | Nb5 | 2.74 |
| Cl27 | 0.90 | 0.025 0.529 0.417 | 0.75 | Nb1 | 2.83 |
| Cl5 | 0.90 | 0.575 0.871 0.940 | 0.76 | Nb4 | 2.84 |
| Cl20 | 0.90 | 0.350 0.343 0.155 | 0.78 | Nb1 | 2.75 |
| Cl16 | 0.90 | 0.800 0.857 0.155 | 0.80 | Ag1 | 2.21 |
| Cl10 | 0.90 | 0.100 0.757 0.202 | 0.80 | Ag1 | 2.23 |
| Nb2 | 0.88 | 0.875 0.686 0.643 | 0.59 | Cl28 | 2.04 |
| Nb3 | 0.87 | 0.750 0.429 0.774 | 0.57 | Cl28 | 1.99 |
| Nb4 | 0.87 | 0.950 0.000 0.024 | 0.57 | Cl16 | 2.01 |
| Nb5 | 0.87 | 0.500 0.143 0.429 | 0.55 | Cl11 | 1.94 |
| Nb1 | 0.87 | 0.225 0.586 0.250 | 0.56 | Cl10 | 2.02 |
| Ag3 | 0.62 | 0.525 0.943 0.202 | 0.54 | Cl16 | 2.09 |
| Ag2 | 0.62 | 0.975 0.929 0.357 | 0.53 | Cl11 | 2.06 |
| Ag1 | 0.62 | 0.850 0.700 0.060 | 0.54 | Cl15 | 2.05 |

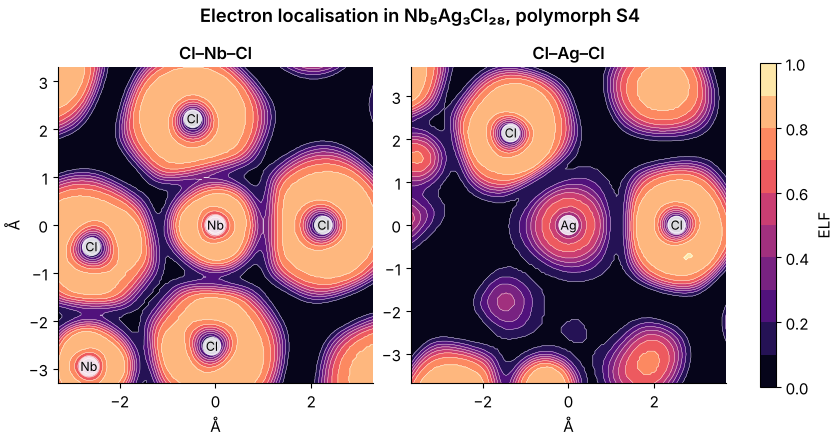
The electron localisation function of the valence electrons in planes through Cl–Nb–Cl and Cl–Ag–Cl. Atoms within 0.35 Å of a plane are labelled, and values inside their cores mean nothing. Any specks or ragged edges where the density is low are numerical noise.

VASP averages an electron's electrostatic energy in the smooth density over a small sphere round each nucleus. Between atoms of one element, a lower energy tends to bind the core electrons more tightly. It isn't a core level, which also feels exchange and correlation, and the true shape of the atom's own shells inside its sphere. So calculated core levels can split by more or less. These are VASP's values in eV, with the atoms in order of atomic number.

```
 average (electrostatic) potential at core
       1-150.8052       2-151.6876       3-150.9473       4-150.8551       5-151.0859
       6-151.0280       7-151.6403       8-151.0608       9-151.1066      10-151.1297
      11-150.8567      12-151.1737      13-151.5381      14-151.6955      15-151.0147
      16-151.0296      17-151.1681      18-151.3925      19-151.1878      20-151.5309
      21-151.0531      22-151.0757      23-151.0607      24-151.4385      25-151.2918
      26-151.2941      27-151.3032      28-151.3291      29-114.8900      30-114.8739
      31-114.8701      32-114.7563      33-114.6644      34 -95.4691      35 -95.5950
      36 -95.3502
```

| Site | Energy at the core (eV) | Below the element's mean (eV) | Madelung potential of the Bader charges (V) | Of the nominal charges (V) |
| --- | --- | --- | --- | --- |
| Nb1 | -114.890 | +0.08 | -17.36 | -35.78 |
| Nb2 | -114.874 | +0.06 | -16.77 | -34.57 |
| Nb3 | -114.870 | +0.06 | -16.70 | -34.68 |
| Nb4 | -114.756 | -0.05 | -17.48 | -36.02 |
| Nb5 | -114.664 | -0.15 | -17.67 | -36.23 |
| Ag1 | -95.469 | 0.00 | -5.38 | -8.42 |
| Ag2 | -95.595 | +0.12 | -6.16 | -9.84 |
| Ag3 | -95.350 | -0.12 | -5.71 | -8.82 |
| Cl1 | -150.805 | -0.40 | +5.39 | +10.53 |
| Cl2 | -151.688 | +0.48 | +4.92 | +10.84 |
| Cl3 | -150.947 | -0.26 | +4.90 | +9.77 |
| Cl4 | -150.855 | -0.35 | +6.32 | +11.36 |
| Cl5 | -151.086 | -0.12 | +5.02 | +10.52 |
| Cl6 | -151.028 | -0.18 | +5.50 | +10.49 |
| Cl7 | -151.640 | +0.43 | +5.67 | +11.75 |
| Cl8 | -151.061 | -0.15 | +4.97 | +10.91 |
| Cl9 | -151.107 | -0.10 | +5.83 | +11.20 |
| Cl10 | -151.130 | -0.08 | +6.75 | +12.06 |
| Cl11 | -150.857 | -0.35 | +6.04 | +10.96 |
| Cl12 | -151.174 | -0.03 | +4.83 | +10.44 |
| Cl13 | -151.538 | +0.33 | +5.16 | +11.02 |
| Cl14 | -151.696 | +0.49 | +5.06 | +10.77 |
| Cl15 | -151.015 | -0.19 | +5.72 | +11.24 |
| Cl16 | -151.030 | -0.18 | +6.79 | +12.01 |
| Cl17 | -151.168 | -0.04 | +4.89 | +10.19 |
| Cl18 | -151.393 | +0.19 | +4.94 | +10.20 |
| Cl19 | -151.188 | -0.02 | +4.78 | +10.00 |
| Cl20 | -151.531 | +0.32 | +4.60 | +10.32 |
| Cl21 | -151.053 | -0.15 | +5.28 | +11.26 |
| Cl22 | -151.076 | -0.13 | +5.05 | +10.73 |
| Cl23 | -151.061 | -0.15 | +4.95 | +10.86 |
| Cl24 | -151.439 | +0.23 | +7.64 | +15.20 |
| Cl25 | -151.292 | +0.09 | +5.52 | +10.72 |
| Cl26 | -151.294 | +0.09 | +6.10 | +11.91 |
| Cl27 | -151.303 | +0.10 | +4.70 | +10.38 |
| Cl28 | -151.329 | +0.12 | +7.39 | +14.56 |

The Madelung potentials are Ewald sums over point charges at the other nuclei. A higher one binds electrons more tightly, but it leaves out the atom's own charge and the shapes of its neighbours, so it need not follow small shifts. Their energy, E = ½ Σ qV, is -4.12 eV per atom with the Bader charges and -17.02 with the nominal ones.

## Thermal expansion and heat capacity of polymorph S4

The phonons here are calculated in the learned interatomic potential that was used for the structure search.

A harmonic crystal doesn't expand. A real one does because its frequencies change with strain, so that straining it can lower the phonons' free energy at the cost of some elastic energy. Two routes are taken. The first expands to first order about the static structure, which gives every direction. The second finds the least of the free energy over several volumes, which also gives the bulk modulus against temperature, but it keeps the static shape of the cell at each volume. Neither includes the change of frequency that the phonons' own amplitudes bring.

### Polymorph S4

The structure (P1, 36 atoms) was taken from DFT and relaxed again in the learned potential, since phonons need a structure at rest in the forces that are used. Its volume went from 25.436 to 25.121 Å³ per atom, a change of −1.2%, and the furthest that an atom moved within the cell was 0.121 Å. The conventional cell is then a = 6.243, b = 11.162 and c = 13.527 Å, with α = 89.6°, β = 89.7° and γ = 73.6°.

The force constants come from moving each of the 36 atoms of the primitive cell by ±0.02 Å along three axes, in a supercell of 1728 atoms. On a mesh of 12×6×6 wave vectors, which avoids Γ, the frequencies reach 13.45 THz and average 5.25 THz. As interpolated, the lowest is imaginary, at 0.20i THz, and the 0.02% of the modes that are imaginary or under 0.1 THz are left out of every sum.

The softest interpolated modes were calculated again in supercells that hold their wave vectors, which are given in the conventional cell's reciprocal axes.

| q | Atoms in the supercell | Lowest mode as interpolated (THz) | Calculated directly (THz) |
| --- | --- | --- | --- |
| (1/8, 1/16, −1/16) | 576 | 0.21i | 0.23 |
| (−1/8, 0, 0) | 288 | 0.19i | 0.24 |

The mesh's modes are spread as follows, per atom of the crystal. Each mode is divided among the elements by their shares of its kinetic energy.

| Frequency (THz) | All | Cl | Nb | Ag |
| --- | --- | --- | --- | --- |
| 0.00 to 0.45 | 0.0108 | 0.0058 | 0.0027 | 0.0023 |
| 0.45 to 0.90 | 0.1379 | 0.0561 | 0.0230 | 0.0587 |
| 0.90 to 1.35 | 0.1987 | 0.1014 | 0.0410 | 0.0563 |
| 1.35 to 1.79 | 0.2166 | 0.1505 | 0.0319 | 0.0341 |
| 1.79 to 2.24 | 0.2142 | 0.1677 | 0.0186 | 0.0279 |
| 2.24 to 2.69 | 0.1456 | 0.1191 | 0.0110 | 0.0155 |
| 2.69 to 3.14 | 0.1592 | 0.1254 | 0.0169 | 0.0169 |
| 3.14 to 3.59 | 0.1112 | 0.0964 | 0.0101 | 0.0047 |
| 3.59 to 4.04 | 0.1686 | 0.1415 | 0.0181 | 0.0091 |
| 4.04 to 4.48 | 0.1105 | 0.0906 | 0.0144 | 0.0054 |
| 4.48 to 4.93 | 0.2031 | 0.1606 | 0.0402 | 0.0023 |
| 4.93 to 5.38 | 0.1845 | 0.1532 | 0.0301 | 0.0013 |
| 5.38 to 5.83 | 0.1103 | 0.1020 | 0.0047 | 0.0037 |
| 5.83 to 6.28 | 0.1119 | 0.1033 | 0.0045 | 0.0041 |
| 6.28 to 6.73 | 0.0990 | 0.0894 | 0.0047 | 0.0050 |
| 6.73 to 7.17 | 0.0676 | 0.0649 | 0.0018 | 0.0009 |
| 7.17 to 7.62 | 0.0399 | 0.0383 | 0.0006 | 0.0010 |
| 7.62 to 8.07 | 0.0439 | 0.0407 | 0.0029 | 0.0003 |
| 8.07 to 8.52 | 0.1107 | 0.1057 | 0.0048 | 0.0003 |
| 9.42 to 9.86 | 0.0068 | 0.0052 | 0.0017 | 0.0000 |
| 9.86 to 10.31 | 0.0486 | 0.0379 | 0.0106 | 0.0000 |
| 10.31 to 10.76 | 0.0588 | 0.0475 | 0.0112 | 0.0000 |
| 10.76 to 11.21 | 0.0588 | 0.0490 | 0.0097 | 0.0000 |
| 11.21 to 11.66 | 0.0868 | 0.0643 | 0.0225 | 0.0000 |
| 11.66 to 12.11 | 0.1118 | 0.0849 | 0.0268 | 0.0001 |
| 12.11 to 12.55 | 0.0755 | 0.0564 | 0.0191 | 0.0000 |
| 12.55 to 13.00 | 0.0763 | 0.0543 | 0.0219 | 0.0000 |
| 13.00 to 13.45 | 0.0323 | 0.0211 | 0.0112 | 0.0000 |

#### Heat capacity and entropy

With x = hν/kT, a mode adds k·x²eˣ/(eˣ − 1)² to the heat capacity, k[x/(eˣ − 1) − ln(1 − e⁻ˣ)] to the entropy, and hν/2 + kT ln(1 − e⁻ˣ) to the free energy. These are averaged over the mesh, and given per atom. The mean square frequency is 40.76 THz², which corresponds to a Debye temperature of (h/k)·√(5⟨ν²⟩/3) = 396 K.

| T (K) | Free energy (meV) | Energy (meV) | Entropy (k) | Cv (k) | Cv (J/(g K)) |
| --- | --- | --- | --- | --- | --- |
| 0 | 32.54 | 32.54 | 0.0000 | 0.0000 | 0.0000 |
| 30 | 32.20 | 33.21 | 0.3904 | 0.6420 | 0.1079 |
| 40 | 31.77 | 33.87 | 0.6093 | 0.8873 | 0.1491 |
| 50 | 31.15 | 34.73 | 0.8315 | 1.1088 | 0.1864 |
| 75 | 28.77 | 37.63 | 1.3708 | 1.5579 | 0.2619 |
| 100 | 25.27 | 41.36 | 1.8663 | 1.8854 | 0.3169 |
| 125 | 20.76 | 45.69 | 2.3143 | 2.1271 | 0.3575 |
| 150 | 15.33 | 50.48 | 2.7188 | 2.3069 | 0.3878 |
| 200 | 2.07 | 60.97 | 3.4180 | 2.5436 | 0.4275 |
| 250 | −13.95 | 72.26 | 4.0018 | 2.6823 | 0.4509 |
| 300 | −32.30 | 84.01 | 4.4990 | 2.7682 | 0.4653 |
| 350 | −52.63 | 96.07 | 4.9302 | 2.8243 | 0.4747 |
| 400 | −74.71 | 108.33 | 5.3100 | 2.8626 | 0.4812 |
| 450 | −98.33 | 120.72 | 5.6488 | 2.8897 | 0.4857 |
| 500 | −123.34 | 133.22 | 5.9544 | 2.9096 | 0.4891 |
| 600 | −177.01 | 158.41 | 6.4874 | 2.9362 | 0.4935 |
| 700 | −234.92 | 183.79 | 6.9414 | 2.9526 | 0.4963 |
| 800 | −296.47 | 209.29 | 7.3364 | 2.9633 | 0.4981 |
| 900 | −361.23 | 234.86 | 7.6859 | 2.9708 | 0.4994 |
| 1000 | −428.83 | 260.48 | 7.9992 | 2.9762 | 0.5003 |

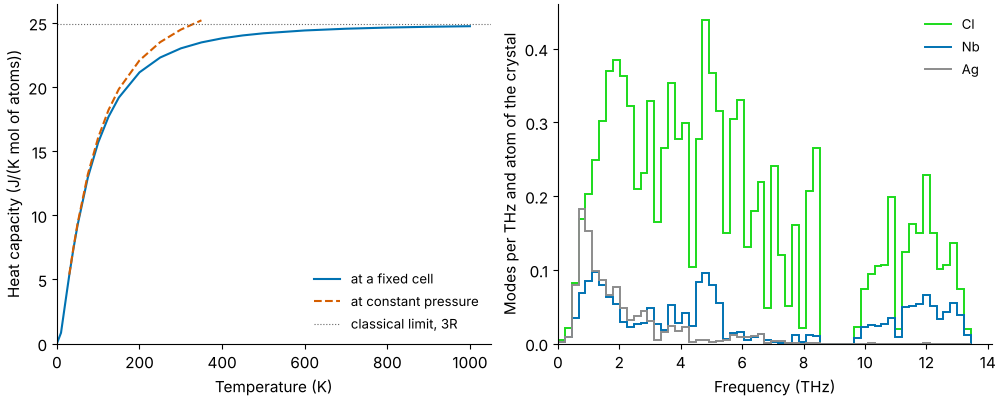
The lattice's heat capacity in S4 (left), and the density of the phonons from which it comes, divided among the elements by their shares of each mode's kinetic energy (right). The curve at constant pressure ends before the strain from warming passes 1.7% in the mean or 3% in one direction.

#### Stiffness

The cell was strained by ±0.6% in each of the six Voigt directions, with shears as engineering strains, and its atoms were relaxed each time. x, y and z are the Cartesian axes in which the conventional cell's unit vectors are a = (−1.000, 0.000, 0.000), b = (−0.282, −0.959, 0.000), c = (−0.005, −0.005, 1.000). Stresses are in GPa, and positive in tension.

| Strain | xx | yy | zz | yz | xz | xy | Energy (meV/atom) | Largest shift (Å) |
| --- | --- | --- | --- | --- | --- | --- | --- | --- |
| +xx | 0.135 | 0.057 | 0.050 | −0.013 | −0.004 | −0.003 | 0.065 | 0.023 |
| −xx | −0.148 | −0.061 | −0.054 | 0.014 | 0.005 | 0.003 | 0.069 | 0.022 |
| +yy | 0.056 | 0.126 | 0.066 | −0.008 | 0.000 | −0.007 | 0.061 | 0.022 |
| −yy | −0.061 | −0.139 | −0.074 | 0.008 | 0.000 | 0.006 | 0.067 | 0.022 |
| +zz | 0.050 | 0.067 | 0.130 | 0.014 | 0.000 | −0.004 | 0.062 | 0.022 |
| −zz | −0.054 | −0.073 | −0.143 | −0.015 | 0.000 | 0.004 | 0.067 | 0.022 |
| +yz | −0.014 | −0.010 | 0.014 | 0.058 | −0.003 | −0.001 | 0.030 | 0.015 |
| −yz | 0.012 | 0.006 | −0.016 | −0.058 | 0.003 | 0.001 | 0.030 | 0.017 |
| +xz | −0.005 | −0.001 | −0.001 | −0.003 | 0.028 | −0.007 | 0.016 | 0.013 |
| −xz | 0.003 | −0.001 | −0.001 | 0.003 | −0.029 | 0.006 | 0.014 | 0.013 |
| +xy | −0.005 | −0.008 | −0.005 | −0.001 | −0.006 | 0.031 | 0.015 | 0.017 |
| −xy | 0.002 | 0.006 | 0.004 | 0.002 | 0.006 | −0.031 | 0.017 | 0.015 |

Each column of the stiffness is the difference between two such stresses over 0.012. So C₁₁ = (0.135 − (−0.148))/0.012 = 23.6 GPa. Making the matrix symmetric and giving it the relaxed structure's symmetry changes no entry by more than 0.1 GPa.

| C (GPa) | xx | yy | zz | yz | xz | xy |
| --- | --- | --- | --- | --- | --- | --- |
| xx | 23.6 | 9.8 | 8.7 | −2.2 | −0.8 | −0.5 |
| yy | 9.8 | 22.1 | 11.7 | −1.3 | 0.0 | −1.1 |
| zz | 8.7 | 11.7 | 22.8 | 2.4 | 0.0 | −0.7 |
| yz | −2.2 | −1.3 | 2.4 | 9.7 | −0.5 | −0.2 |
| xz | −0.8 | 0.0 | 0.0 | −0.5 | 4.7 | −1.1 |
| xy | −0.5 | −1.1 | −0.7 | −0.2 | −1.1 | 5.2 |

Its least eigenvalue is 3.7 GPa, so it resists every strain. Its inverse is the compliance S, and one over the sum of S's upper left nine entries is the static bulk modulus under even pressure, 14.1 GPa.

#### Grüneisen parameters

The force constants were calculated again in each of the twelve strained cells. A mode with eigenvector e and angular frequency ω then has γᵢ = −⟨e|∂D/∂εᵢ|e⟩/(2ω²) = −∂ln ω/∂εᵢ, where D is the dynamical matrix, and its volume parameter is the mean of γ along x, y and z. The optical modes at Γ are these. Modes within 0.005 THz share their mean. No separate long-range electric term is added to the phonons, so the splitting of longitudinal from transverse optical modes is missing at Γ and rough near it.

| Mode | THz | Mostly | γ xx | γ yy | γ zz | γ volume |
| --- | --- | --- | --- | --- | --- | --- |
| 4 | 0.72 | Ag 65% | 7.01 | 7.49 | 3.70 | 6.07 |
| 5 | 0.75 | Cl 49% | 2.38 | 3.23 | 4.40 | 3.34 |
| 6 | 0.83 | Cl 48% | 3.82 | 1.88 | 2.80 | 2.83 |
| 7 | 0.88 | Ag 63% | 2.43 | 2.27 | 2.62 | 2.44 |
| 8 | 0.99 | Cl 43% | 4.27 | 4.10 | 2.74 | 3.70 |
| 9 | 1.05 | Cl 50% | 3.02 | 3.44 | 2.52 | 2.99 |
| 10 | 1.09 | Cl 51% | 2.85 | 4.52 | 3.28 | 3.55 |
| 11 | 1.15 | Cl 51% | 3.78 | 5.73 | 3.63 | 4.38 |
| 12 | 1.24 | Cl 52% | 2.55 | 2.84 | 3.93 | 3.11 |
| 13 | 1.37 | Cl 61% | 2.95 | 2.96 | 4.40 | 3.44 |
| 14 | 1.41 | Cl 60% | 2.68 | 4.81 | 3.12 | 3.54 |
| 15 | 1.49 | Cl 66% | 2.99 | 3.44 | 2.95 | 3.13 |
| 16 | 1.50 | Cl 75% | 2.69 | 3.67 | 4.08 | 3.48 |
| 17 | 1.57 | Cl 75% | 2.55 | 3.84 | 4.23 | 3.54 |
| 18 | 1.67 | Cl 76% | 2.04 | 4.49 | 3.96 | 3.50 |
| 19 | 1.72 | Cl 76% | 3.08 | 2.49 | 2.53 | 2.70 |
| 20 | 1.74 | Cl 77% | 3.47 | 3.99 | 3.85 | 3.77 |
| 21 | 1.78 | Cl 69% | 1.76 | 2.66 | 2.50 | 2.31 |
| 22 | 1.84 | Cl 76% | 2.18 | 1.87 | 3.35 | 2.47 |
| 23 | 1.89 | Cl 70% | 3.71 | 2.95 | 2.01 | 2.89 |
| 24 | 1.93 | Cl 74% | 2.63 | 2.29 | 2.55 | 2.49 |
| 25 | 2.05 | Cl 87% | 2.16 | 1.92 | 2.25 | 2.11 |
| 26 | 2.06 | Cl 73% | 3.99 | 3.05 | 2.14 | 3.06 |
| 27 | 2.09 | Cl 76% | 2.23 | 2.22 | 1.97 | 2.14 |
| 28 | 2.14 | Cl 81% | 1.75 | 4.06 | 0.91 | 2.24 |
| 29 | 2.28 | Cl 90% | 1.95 | 2.10 | 2.46 | 2.17 |
| 30 | 2.32 | Cl 78% | 1.49 | 2.82 | 1.71 | 2.00 |
| 31 | 2.39 | Cl 91% | 2.12 | 2.07 | 2.31 | 2.17 |
| 32 | 2.55 | Cl 81% | 2.91 | 1.24 | 1.86 | 2.00 |
| 33 | 2.63 | Cl 72% | 1.03 | 2.18 | 1.58 | 1.60 |
| 34 | 2.69 | Cl 68% | 1.71 | 1.93 | 1.71 | 1.78 |
| 35 | 2.74 | Cl 74% | 1.46 | 0.76 | 0.69 | 0.97 |
| 36 | 2.81 | Cl 80% | 1.66 | 1.60 | 1.98 | 1.75 |
| 37 | 2.95 | Cl 75% | 1.20 | 1.12 | 0.75 | 1.02 |
| 38 | 3.07 | Cl 90% | 1.40 | 1.23 | 0.93 | 1.19 |
| 39 | 3.12 | Cl 76% | 1.13 | 1.35 | 0.93 | 1.14 |
| 40 | 3.15 | Cl 85% | 1.20 | 1.24 | 0.78 | 1.07 |
| 41 | 3.34 | Cl 88% | 0.80 | 0.79 | 1.22 | 0.94 |
| 42 | 3.48 | Cl 88% | 0.93 | 1.01 | 1.45 | 1.13 |
| 43 | 3.51 | Cl 84% | 0.49 | 1.16 | 1.41 | 1.02 |
| 44 | 3.62 | Cl 82% | 0.58 | 0.22 | 1.21 | 0.67 |
| 45 | 3.74 | Cl 82% | 0.53 | 0.86 | 1.08 | 0.82 |
| 46 | 3.76 | Cl 80% | 0.67 | 0.62 | 0.69 | 0.66 |
| 47 | 3.82 | Cl 86% | 0.91 | 1.19 | 1.06 | 1.05 |
| 48 | 3.87 | Cl 89% | 0.71 | 0.80 | 1.28 | 0.93 |
| 49 | 4.00 | Cl 83% | 1.43 | 0.67 | 0.86 | 0.99 |
| 50 | 4.05 | Cl 89% | 0.74 | 0.55 | 1.12 | 0.80 |
| 51 | 4.11 | Cl 86% | 1.00 | 0.74 | 0.92 | 0.89 |
| 52 | 4.16 | Cl 81% | 0.99 | 0.75 | 1.02 | 0.92 |
| 53 | 4.28 | Cl 81% | 0.45 | 0.32 | 0.87 | 0.55 |
| 54 | 4.49 | Cl 70% | −0.01 | 0.77 | 0.74 | 0.50 |
| 55 | 4.52 | Cl 73% | 0.20 | 0.54 | 0.59 | 0.44 |
| 56 | 4.60 | Cl 82% | 0.53 | 0.47 | 0.41 | 0.47 |
| 57 | 4.77 | Cl 78% | 0.30 | 0.21 | 0.45 | 0.32 |
| 58 | 4.82 | Cl 77% | 0.23 | 0.45 | 0.37 | 0.35 |
| 59 | 4.88 | Cl 82% | 0.20 | 0.25 | 0.13 | 0.19 |
| 60 | 4.90 | Cl 81% | 0.02 | 0.33 | 0.25 | 0.20 |
| 61 | 4.95 | Cl 90% | 0.36 | 0.40 | 0.28 | 0.35 |
| 62 | 4.98 | Cl 83% | 0.55 | 0.27 | 0.40 | 0.41 |
| 63 | 5.07 | Cl 85% | 0.26 | 0.13 | 0.22 | 0.20 |
| 64 | 5.13 | Cl 67% | 0.12 | 0.22 | 0.26 | 0.20 |
| 65 | 5.21 | Cl 86% | 0.58 | 0.27 | 0.48 | 0.44 |
| 66 | 5.25 | Cl 87% | 0.81 | 0.52 | 0.44 | 0.59 |
| 67 | 5.35 | Cl 87% | 0.56 | 0.40 | 0.66 | 0.54 |
| 68 | 5.55 | Cl 95% | 0.87 | 0.48 | 0.55 | 0.63 |
| 69 | 5.65 | Cl 87% | 0.66 | 0.67 | 0.65 | 0.66 |
| 70 | 5.73 | Cl 91% | 0.50 | 0.93 | 0.57 | 0.67 |
| 71 | 5.78 | Cl 94% | 0.54 | 0.85 | 0.78 | 0.72 |
| 72 | 5.86 | Cl 92% | 0.28 | 0.25 | 0.85 | 0.46 |
| 73 | 5.94 | Cl 93% | 0.59 | 0.65 | 0.88 | 0.71 |
| 74 | 5.99 | Cl 96% | 0.18 | 0.22 | 0.37 | 0.26 |
| 75 | 6.18 | Cl 92% | 0.39 | 0.73 | 1.01 | 0.71 |
| 76 | 6.34 | Cl 90% | 0.11 | 0.88 | 0.80 | 0.60 |
| 77 | 6.49 | Cl 94% | 0.68 | 0.68 | 0.79 | 0.72 |
| 78 | 6.56 | Cl 88% | 0.86 | 0.62 | 0.68 | 0.72 |
| 79 | 6.73 | Cl 88% | 0.25 | 0.86 | −0.02 | 0.36 |
| 80 | 6.96 | Cl 99% | 0.19 | 0.63 | −0.09 | 0.25 |
| 81 | 7.08 | Cl 95% | 0.63 | 0.97 | 0.83 | 0.81 |
| 82 | 7.26 | Cl 97% | 0.70 | 0.66 | 1.01 | 0.79 |
| 83 | 7.51 | Cl 95% | 0.29 | 1.03 | 0.29 | 0.54 |
| 84 | 7.78 | Cl 91% | 0.34 | 0.43 | 0.52 | 0.43 |
| 85 | 8.06 | Cl 95% | 0.20 | 0.33 | 0.10 | 0.21 |
| 86 | 8.17 | Cl 94% | 0.14 | 0.28 | 0.35 | 0.26 |
| 87 | 8.30 | Cl 97% | 0.42 | 0.10 | 0.50 | 0.34 |
| 88 | 8.35 | Cl 96% | 0.16 | 0.32 | 0.23 | 0.24 |
| 89 | 9.86 | Cl 76% | 0.10 | 0.12 | 0.22 | 0.15 |
| 90 | 10.04 | Cl 74% | 0.61 | −0.30 | −0.06 | 0.08 |
| 91 | 10.44 | Cl 80% | 0.20 | −0.14 | 0.29 | 0.12 |
| 92 | 10.53 | Cl 83% | 0.19 | −0.07 | 0.15 | 0.09 |
| 93 | 10.75 | Cl 85% | 0.13 | −0.02 | 0.26 | 0.13 |
| 94 | 10.88 | Cl 90% | 0.14 | 0.05 | 0.17 | 0.12 |
| 95 | 11.18 | Cl 66% | 0.03 | 0.01 | 0.02 | 0.02 |
| 96 | 11.34 | Cl 73% | 0.15 | 0.04 | 0.02 | 0.07 |
| 97 | 11.44 | Cl 68% | 0.22 | −0.07 | −0.01 | 0.05 |
| 98 | 11.54 | Cl 82% | 0.23 | 0.18 | 0.12 | 0.18 |
| 99 | 11.69 | Cl 75% | 0.16 | 0.06 | 0.06 | 0.10 |
| 100 | 11.84 | Cl 76% | 0.07 | 0.14 | 0.24 | 0.15 |
| 101 | 11.93 | Cl 71% | 0.11 | −0.01 | 0.05 | 0.05 |
| 102 | 12.01 | Cl 83% | 0.10 | 0.18 | 0.13 | 0.14 |
| 103 | 12.20 | Cl 81% | 0.17 | 0.17 | 0.15 | 0.16 |
| 104 | 12.34 | Cl 71% | 0.09 | 0.08 | 0.17 | 0.11 |
| 105 | 12.52 | Cl 75% | 0.18 | 0.12 | 0.18 | 0.16 |
| 106 | 12.80 | Cl 74% | 0.33 | 0.08 | 0.08 | 0.16 |
| 107 | 12.96 | Cl 72% | 0.13 | 0.12 | 0.27 | 0.17 |
| 108 | 13.01 | Cl 65% | 0.24 | 0.12 | 0.15 | 0.17 |

Over the whole mesh, with the branches numbered by frequency at each wave vector:

| Branch | Range (THz) | Mean γ | Its standard deviation | Heat capacity at 300 K (k) | Mostly |
| --- | --- | --- | --- | --- | --- |
| 1 | 0.20i to 0.68 | 4.61 | 1.69 | 0.976 | Ag 43% |
| 2 | 0.15 to 0.77 | 3.89 | 0.87 | 0.999 | Cl 44% |
| 3 | 0.26 to 0.84 | 3.84 | 0.97 | 0.999 | Cl 43% |
| 4 | 0.57 to 0.89 | 3.47 | 1.10 | 0.999 | Ag 44% |
| 5 | 0.70 to 0.93 | 3.47 | 0.73 | 0.998 | Ag 44% |
| 6 | 0.76 to 0.98 | 3.29 | 0.65 | 0.998 | Ag 42% |
| 7 | 0.82 to 1.09 | 3.22 | 0.47 | 0.998 | Cl 44% |
| 8 | 0.88 to 1.14 | 3.30 | 0.47 | 0.998 | Cl 48% |
| 9 | 0.95 to 1.19 | 3.61 | 0.43 | 0.997 | Cl 53% |
| 10 | 1.03 to 1.23 | 3.66 | 0.48 | 0.997 | Cl 54% |
| 11 | 1.06 to 1.28 | 3.69 | 0.46 | 0.997 | Cl 55% |
| 12 | 1.15 to 1.35 | 3.71 | 0.34 | 0.997 | Cl 56% |
| 13 | 1.25 to 1.42 | 3.42 | 0.36 | 0.996 | Cl 59% |
| 14 | 1.30 to 1.49 | 3.42 | 0.38 | 0.996 | Cl 58% |
| 15 | 1.41 to 1.53 | 3.33 | 0.27 | 0.995 | Cl 64% |
| 16 | 1.48 to 1.57 | 3.39 | 0.24 | 0.995 | Cl 71% |
| 17 | 1.55 to 1.62 | 3.20 | 0.30 | 0.995 | Cl 73% |
| 18 | 1.59 to 1.67 | 3.25 | 0.25 | 0.994 | Cl 75% |
| 19 | 1.63 to 1.73 | 3.27 | 0.33 | 0.994 | Cl 74% |
| 20 | 1.68 to 1.80 | 3.15 | 0.39 | 0.994 | Cl 75% |
| 21 | 1.76 to 1.84 | 2.81 | 0.30 | 0.993 | Cl 73% |
| 22 | 1.81 to 1.88 | 2.74 | 0.30 | 0.993 | Cl 74% |
| 23 | 1.86 to 1.96 | 2.72 | 0.32 | 0.992 | Cl 73% |
| 24 | 1.90 to 2.00 | 2.63 | 0.25 | 0.992 | Cl 75% |
| 25 | 1.96 to 2.06 | 2.44 | 0.18 | 0.991 | Cl 82% |
| 26 | 2.03 to 2.13 | 2.47 | 0.21 | 0.991 | Cl 81% |
| 27 | 2.08 to 2.17 | 2.24 | 0.17 | 0.990 | Cl 82% |
| 28 | 2.14 to 2.23 | 2.33 | 0.15 | 0.990 | Cl 85% |
| 29 | 2.24 to 2.32 | 2.19 | 0.14 | 0.989 | Cl 89% |
| 30 | 2.27 to 2.39 | 2.16 | 0.17 | 0.988 | Cl 86% |
| 31 | 2.39 to 2.47 | 2.10 | 0.16 | 0.988 | Cl 81% |
| 32 | 2.45 to 2.55 | 2.09 | 0.17 | 0.987 | Cl 78% |
| 33 | 2.56 to 2.68 | 1.54 | 0.23 | 0.985 | Cl 74% |
| 34 | 2.65 to 2.76 | 1.67 | 0.20 | 0.985 | Cl 78% |
| 35 | 2.72 to 2.84 | 1.51 | 0.14 | 0.984 | Cl 77% |
| 36 | 2.78 to 2.96 | 1.30 | 0.13 | 0.982 | Cl 74% |
| 37 | 2.94 to 3.04 | 1.15 | 0.11 | 0.981 | Cl 77% |
| 38 | 3.02 to 3.09 | 1.08 | 0.14 | 0.980 | Cl 83% |
| 39 | 3.08 to 3.15 | 1.15 | 0.11 | 0.980 | Cl 84% |
| 40 | 3.13 to 3.18 | 1.10 | 0.06 | 0.979 | Cl 80% |
| 41 | 3.32 to 3.44 | 0.98 | 0.05 | 0.976 | Cl 89% |
| 42 | 3.39 to 3.48 | 1.13 | 0.06 | 0.975 | Cl 89% |
| 43 | 3.49 to 3.54 | 1.04 | 0.08 | 0.974 | Cl 89% |
| 44 | 3.59 to 3.64 | 0.76 | 0.09 | 0.973 | Cl 86% |
| 45 | 3.66 to 3.75 | 0.89 | 0.23 | 0.971 | Cl 79% |
| 46 | 3.73 to 3.80 | 0.76 | 0.16 | 0.970 | Cl 81% |
| 47 | 3.79 to 3.86 | 0.97 | 0.07 | 0.970 | Cl 83% |
| 48 | 3.83 to 3.91 | 1.02 | 0.08 | 0.969 | Cl 89% |
| 49 | 3.97 to 4.02 | 0.89 | 0.16 | 0.967 | Cl 85% |
| 50 | 4.02 to 4.08 | 0.77 | 0.03 | 0.966 | Cl 83% |
| 51 | 4.08 to 4.12 | 0.86 | 0.05 | 0.965 | Cl 84% |
| 52 | 4.14 to 4.24 | 0.72 | 0.16 | 0.963 | Cl 80% |
| 53 | 4.27 to 4.30 | 0.52 | 0.02 | 0.962 | Cl 81% |
| 54 | 4.48 to 4.56 | 0.44 | 0.04 | 0.958 | Cl 75% |
| 55 | 4.53 to 4.64 | 0.47 | 0.05 | 0.956 | Cl 75% |
| 56 | 4.59 to 4.68 | 0.41 | 0.04 | 0.955 | Cl 78% |
| 57 | 4.72 to 4.79 | 0.26 | 0.03 | 0.953 | Cl 77% |
| 58 | 4.80 to 4.86 | 0.22 | 0.07 | 0.952 | Cl 77% |
| 59 | 4.84 to 4.90 | 0.23 | 0.06 | 0.951 | Cl 81% |
| 60 | 4.87 to 4.94 | 0.32 | 0.05 | 0.950 | Cl 88% |
| 61 | 4.92 to 4.96 | 0.30 | 0.05 | 0.950 | Cl 85% |
| 62 | 4.94 to 5.00 | 0.33 | 0.06 | 0.949 | Cl 83% |
| 63 | 5.06 to 5.09 | 0.22 | 0.02 | 0.947 | Cl 85% |
| 64 | 5.09 to 5.16 | 0.26 | 0.06 | 0.946 | Cl 75% |
| 65 | 5.16 to 5.24 | 0.39 | 0.08 | 0.944 | Cl 83% |
| 66 | 5.20 to 5.28 | 0.43 | 0.08 | 0.944 | Cl 84% |
| 67 | 5.34 to 5.37 | 0.52 | 0.03 | 0.941 | Cl 87% |
| 68 | 5.43 to 5.58 | 0.62 | 0.03 | 0.938 | Cl 95% |
| 69 | 5.57 to 5.67 | 0.56 | 0.05 | 0.935 | Cl 88% |
| 70 | 5.67 to 5.76 | 0.64 | 0.06 | 0.933 | Cl 92% |
| 71 | 5.72 to 5.84 | 0.63 | 0.10 | 0.932 | Cl 94% |
| 72 | 5.85 to 5.95 | 0.66 | 0.13 | 0.929 | Cl 92% |
| 73 | 5.94 to 6.00 | 0.43 | 0.18 | 0.927 | Cl 95% |
| 74 | 5.99 to 6.07 | 0.44 | 0.13 | 0.926 | Cl 92% |
| 75 | 6.18 to 6.27 | 0.69 | 0.01 | 0.921 | Cl 90% |
| 76 | 6.35 to 6.45 | 0.56 | 0.03 | 0.917 | Cl 89% |
| 77 | 6.47 to 6.53 | 0.73 | 0.03 | 0.915 | Cl 94% |
| 78 | 6.56 to 6.65 | 0.82 | 0.04 | 0.912 | Cl 89% |
| 79 | 6.67 to 6.80 | 0.33 | 0.03 | 0.909 | Cl 89% |
| 80 | 6.96 to 6.98 | 0.26 | 0.01 | 0.903 | Cl 99% |
| 81 | 7.06 to 7.09 | 0.83 | 0.03 | 0.900 | Cl 96% |
| 82 | 7.20 to 7.31 | 0.80 | 0.03 | 0.895 | Cl 97% |
| 83 | 7.52 to 7.68 | 0.49 | 0.04 | 0.885 | Cl 93% |
| 84 | 7.72 to 7.91 | 0.44 | 0.02 | 0.880 | Cl 93% |
| 85 | 8.06 to 8.18 | 0.24 | 0.02 | 0.870 | Cl 95% |
| 86 | 8.15 to 8.34 | 0.27 | 0.04 | 0.867 | Cl 95% |
| 87 | 8.30 to 8.40 | 0.36 | 0.06 | 0.864 | Cl 96% |
| 88 | 8.36 to 8.48 | 0.27 | 0.02 | 0.861 | Cl 96% |
| 89 | 9.76 to 10.03 | 0.12 | 0.01 | 0.814 | Cl 77% |
| 90 | 10.06 to 10.32 | 0.12 | 0.01 | 0.806 | Cl 79% |
| 91 | 10.44 to 10.52 | 0.07 | 0.02 | 0.796 | Cl 82% |
| 92 | 10.53 to 10.63 | 0.10 | 0.02 | 0.792 | Cl 80% |
| 93 | 10.71 to 10.84 | 0.09 | 0.03 | 0.785 | Cl 80% |
| 94 | 10.88 to 10.96 | 0.11 | 0.00 | 0.781 | Cl 89% |
| 95 | 11.18 to 11.29 | 0.06 | 0.03 | 0.769 | Cl 69% |
| 96 | 11.34 to 11.53 | 0.10 | 0.02 | 0.763 | Cl 75% |
| 97 | 11.43 to 11.66 | 0.11 | 0.04 | 0.758 | Cl 75% |
| 98 | 11.55 to 11.84 | 0.10 | 0.04 | 0.753 | Cl 75% |
| 99 | 11.64 to 11.96 | 0.10 | 0.02 | 0.748 | Cl 74% |
| 100 | 11.78 to 12.03 | 0.11 | 0.02 | 0.745 | Cl 76% |
| 101 | 11.90 to 12.10 | 0.13 | 0.02 | 0.742 | Cl 79% |
| 102 | 12.02 to 12.20 | 0.12 | 0.01 | 0.738 | Cl 76% |
| 103 | 12.15 to 12.33 | 0.13 | 0.02 | 0.734 | Cl 73% |
| 104 | 12.35 to 12.50 | 0.15 | 0.01 | 0.727 | Cl 76% |
| 105 | 12.49 to 12.80 | 0.13 | 0.02 | 0.719 | Cl 70% |
| 106 | 12.68 to 12.96 | 0.15 | 0.02 | 0.713 | Cl 72% |
| 107 | 12.82 to 13.19 | 0.17 | 0.01 | 0.708 | Cl 71% |
| 108 | 12.95 to 13.45 | 0.15 | 0.02 | 0.700 | Cl 64% |

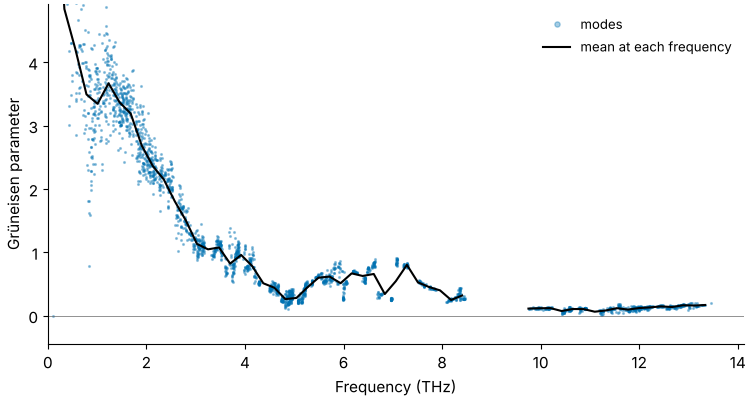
The volume Grüneisen parameters of 2,500 modes of S4 picked at random from the mesh, of which 18 lie outside the plot. A positive one softens as the crystal swells. Modes with a negative one hold 0.0% of the heat capacity at 300 K.

#### Expansion to first order

Warming at a fixed cell builds up a thermal pressure, positive in compression, whose slope with temperature is Σ c·γᵢ/V over the modes, where c is a mode's heat capacity. Letting the cell yield turns that into α = S·Σ c·γ/V. At 300 K, Cv = 2.7682 k per atom and V = 25.121 Å³ per atom, so Cv/V = 1.5214 MPa/K.

| Direction | γ, weighted by heat capacity | Thermal pressure's slope (MPa/K) | α (10⁻⁶/K) |
| --- | --- | --- | --- |
| xx | 1.360 | 2.070 | 52.09 |
| yy | 1.425 | 2.168 | 57.26 |
| zz | 1.318 | 2.005 | 40.01 |
| yz | −0.033 | −0.050 | 6.65 |
| xz | 0.012 | 0.018 | 25.97 |
| xy | 0.105 | 0.159 | 59.83 |

The first three add up to a volume coefficient of 149.4×10⁻⁶/K, and the shears are engineering strains. The tensor's principal values are 21.4, 40.5, 87.4×10⁻⁶/K. Zero-point motion alone swells the static cell by 0.87% in volume. The heat capacity at constant pressure adds T·V·α·C·α, which is 0.1757 k per atom at 300 K.

| T (K) | γ = αBV/Cv | α along a (10⁻⁶/K) | along b | along c | α volume | Volume over the static one (%) | Cp (J/(K mol of atoms)) |
| --- | --- | --- | --- | --- | --- | --- | --- |
| 30 | 3.051 | 28.26 | 44.72 | 16.01 | 76.27 | 0.976 | 5.379 |
| 40 | 2.712 | 34.32 | 52.74 | 20.79 | 93.69 | 1.062 | 7.458 |
| 50 | 2.449 | 38.33 | 57.87 | 24.45 | 105.72 | 1.162 | 9.345 |
| 75 | 2.037 | 43.91 | 64.91 | 30.37 | 123.56 | 1.451 | 13.208 |
| 100 | 1.811 | 46.75 | 68.31 | 33.69 | 132.96 | 1.773 | 16.066 |
| 125 | 1.672 | 48.45 | 70.14 | 35.71 | 138.51 | 2.113 | 18.213 |
| 150 | 1.581 | 49.57 | 71.21 | 37.02 | 142.03 | 2.464 | 19.845 |
| 200 | 1.475 | 50.90 | 72.29 | 38.55 | 146.05 | 3.185 | 22.082 |
| 250 | 1.418 | 51.63 | 72.79 | 39.36 | 148.15 | 3.921 | 23.501 |
| 300 | 1.386 | 52.06 | 73.05 | 39.84 | 149.36 | 4.665 | 24.477 |
| 350 | 1.365 | 52.34 | 73.21 | 40.14 | 150.12 | 5.414 | 25.203 |

Under 30 K the mesh is too coarse for the few modes that count. By 400 K the strain from warming has passed 1.7% in the mean or 3% in one direction, and a theory of first order gives no value.

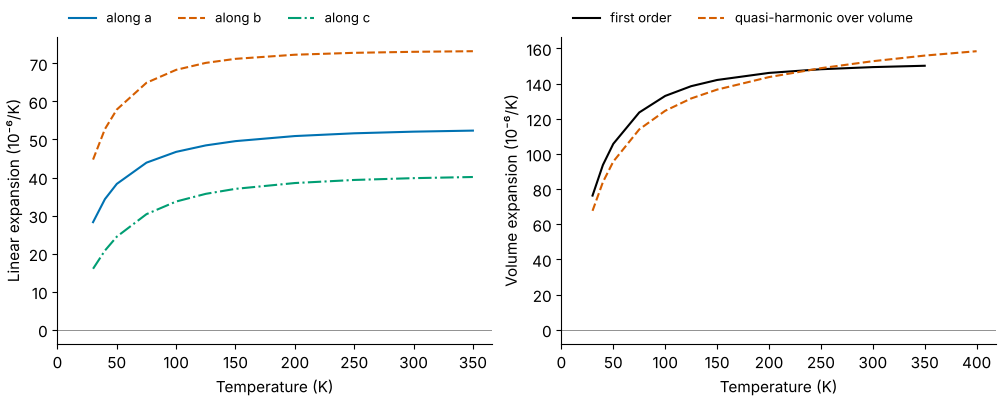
The coefficients of thermal expansion of S4, along the conventional cell's axes to first order (left) and of its volume (right). The first-order curves end before the strain from warming passes 1.7% in the mean or 3% in one direction. The quasi-harmonic curve ends where its least free energy leaves the volumes in the fit, or at 1,000 K.

#### The quasi-harmonic approximation over volume

At each of these volumes the cell's shape and the atoms were relaxed in the static potential, and the phonons were calculated again. Energies are in meV per atom, the static one being measured from the static minimum.

| Change (%) | Volume (Å³/atom) | Static energy | Static pressure (GPa) | Lowest mode (THz) | Mean (THz) | Phonons' free energy at 0 K | 300 K | 600 K | 900 K | In the fit |
| --- | --- | --- | --- | --- | --- | --- | --- | --- | --- | --- |
| −3.5 | 24.242 | 1.55 | 0.604 | 0.13i | 5.362 | 33.27 | −28.96 | −170.47 | −351.46 | yes |
| −2.0 | 24.618 | 0.48 | 0.317 | 0.16i | 5.311 | 32.95 | −30.34 | −173.18 | −355.51 | yes |
| −1.0 | 24.870 | 0.12 | 0.150 | 0.17i | 5.277 | 32.74 | −31.33 | −175.12 | −358.41 | yes |
| 0.0 | 25.121 | 0.00 | 0.000 | 0.20i | 5.246 | 32.54 | −32.30 | −177.01 | −361.23 | yes |
| 1.0 | 25.372 | 0.11 | −0.133 | 0.21i | 5.216 | 32.35 | −33.36 | −179.12 | −364.39 | yes |
| 2.0 | 25.623 | 0.41 | −0.249 | 0.24i | 5.191 | 32.20 | −34.19 | −180.73 | −366.78 | yes |
| 3.5 | 26.000 | 1.18 | −0.401 | 0.23i | 5.156 | 31.99 | −35.36 | −183.04 | −370.24 | yes |
| 5.0 | 26.377 | 2.27 | −0.528 | 0.23i | 5.126 | 31.80 | −36.42 | −185.12 | −373.34 | yes |
| 7.0 | 26.879 | 4.15 | −0.660 | 0.27i | 5.087 | 31.56 | −38.08 | −188.39 | −378.21 | yes |
| 9.5 | 27.507 | 6.95 | −0.759 | 0.29i | 5.053 | 31.35 | −39.77 | −191.70 | −383.13 | no |

Modes that are imaginary or under 0.1 THz are left out of the sums, and take their entropy with them. So the fit uses the longest run of volumes round the static one in which a real lowest mode keeps a third of its frequency, the share that is left out changes by under 0.05%, the cell relaxed, and the results lie on smooth curves.

The static energy is fitted by a third-order Birch–Murnaghan curve, which gives the calculated pressures within 0.01 GPa, and the phonons' free energy by a parabola, which misses it at 300 K by at most 0.136 meV per atom. Their sum F is least at the equilibrium volume. There B = V·∂²F/∂V², α = (∂s/∂V)/B with s the entropy, and Cp = Cv + T·V·B·α².

| T (K) | Volume (Å³/atom) | B (GPa) | α volume (10⁻⁶/K) | The same to first order | Cp (J/(K mol of atoms)) |
| --- | --- | --- | --- | --- | --- |
| 0 | 25.3302 | 13.7 | 0.0 | 0.0 | 0.000 |
| 50 | 25.3955 | 13.3 | 95.6 | 105.7 | 9.420 |
| 75 | 25.4628 | 13.1 | 113.9 | 123.6 | 13.246 |
| 100 | 25.5386 | 12.7 | 124.5 | 133.0 | 16.068 |
| 125 | 25.6211 | 12.4 | 131.5 | 138.5 | 18.180 |
| 150 | 25.7068 | 12.1 | 136.6 | 142.0 | 19.778 |
| 200 | 25.8881 | 11.6 | 143.7 | 146.1 | 21.950 |
| 250 | 26.0780 | 11.0 | 148.7 | 148.1 | 23.303 |
| 300 | 26.2752 | 10.4 | 152.7 | 149.4 | 24.210 |
| 350 | 26.4790 | 9.9 | 155.9 | 150.1 | 24.860 |
| 400 | 26.6880 | 9.5 | 158.4 | none | 25.349 |

By 450 K the least free energy has left the volumes in the fit, and no value is given.

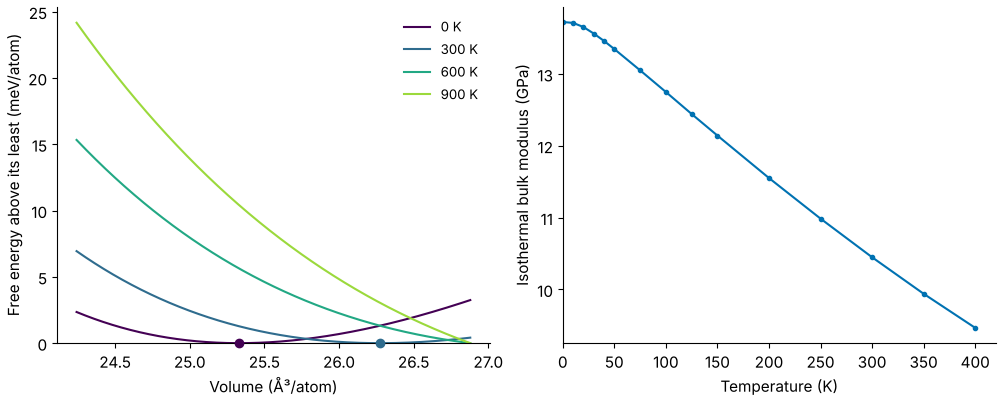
The fitted quasi-harmonic free energy of S4 against volume, each curve measured from its own lowest value, with a dot on each minimum that lies inside the range (left). The bulk modulus is the curvature at the minimum (right).

#### Error bars

The first-order calculation was repeated with a supercell of 648 atoms, a mesh of 10×6×4 and strains of ±1.0%. Its lowest mode is 0.35i THz. At 300 K the two runs give the following.

| Run | α along a (10⁻⁶/K) | along b | along c | α volume | γ = αBV/Cv | Static B (GPa) | Cp (J/(K mol of atoms)) | Entropy (J/(K mol of atoms)) |
| --- | --- | --- | --- | --- | --- | --- | --- | --- |
| Main | 52.06 | 73.05 | 39.84 | 149.36 | 1.39 | 14.11 | 24.48 | 37.41 |
| Repeated | 49.81 | 69.85 | 39.73 | 148.44 | 1.38 | 14.13 | 24.44 | 37.41 |

The fit over volume was repeated without an outer volume.

| Fit | B (GPa) | α volume (10⁻⁶/K) |
| --- | --- | --- |
| All volumes | 10.45 | 152.72 |
| Without the smallest | 10.95 | 144.26 |
| Without the largest | 11.18 | 136.95 |

| Value | Source | Arithmetic | Change |
| --- | --- | --- | --- |
| Volume expansion, first order (10⁻⁶/K) | supercell, mesh and strain | 148.44 − 149.36 | −0.92 |
| Volume expansion, first order (10⁻⁶/K) | the two theories | 152.72 − 149.36 | 3.36 |
| Volume expansion, quasi-harmonic over volume (10⁻⁶/K) | the two theories | 149.36 − 152.72 | −3.36 |
| Volume expansion, quasi-harmonic over volume (10⁻⁶/K) | the fit's range | 136.95 − 152.72 | −15.77 |
| Grüneisen parameter, αBV/Cv | supercell, mesh and strain | 1.38 − 1.39 | −0.01 |
| Grüneisen parameter, αBV/Cv | the two theories | 3.36 × 0.0093, which is BV/Cv in 10⁶ K | 0.03 |
| Cp (J/(K mol of atoms)) | supercell, mesh and strain | 24.44 − 24.48 | −0.04 |
| Cp (J/(K mol of atoms)) | the expansion's bar | 2 × 3.48/149.36 × 1.46, which is Cp − Cv | 0.07 |
| Vibrational entropy (J/(K mol of atoms)) | supercell, mesh and strain | 37.41 − 37.41 | 0.00 |
| Static bulk modulus (GPa) | supercell, mesh and strain | 14.13 − 14.11 | 0.02 |
| Bulk modulus, quasi-harmonic over volume (GPa) | the fit's range | 11.18 − 10.45 | 0.73 |

A value's bar is the root of the sum of the squares of its changes, and at least one in the last place that is printed.

### The polymorph's values

| At 300 K | Value | Error bar | The bar covers |
| --- | --- | --- | --- |
| Volume expansion, first order (10⁻⁶/K) | 149.4 | ±3.5 | supercell, mesh and strain; the two theories |
| Volume expansion, quasi-harmonic over volume (10⁻⁶/K) | 152.7 | ±16.1 | the two theories; the fit's range |
| Grüneisen parameter, αBV/Cv | 1.39 | ±0.03 | supercell, mesh and strain; the two theories |
| Cp (J/(K mol of atoms)) | 24.48 | ±0.08 | supercell, mesh and strain; the expansion's bar |
| Vibrational entropy (J/(K mol of atoms)) | 37.41 | ±0.01 | supercell, mesh and strain |
| Static bulk modulus (GPa) | 14.1 | ±0.1 | supercell, mesh and strain |
| Bulk modulus, quasi-harmonic over volume (GPa) | 10.4 | ±0.7 | the fit's range |
| Cp (J/(g K)) | 0.495 | ±0.002 | supercell, mesh and strain; the expansion's bar |
| Debye temperature of the hot limit, from the mean square frequency (K) | 396 | not calculated | nothing |

The linear expansion of S4 at 300 K, to first order and in 10⁻⁶/K, is:

| Run | Along a | Along b | Along c | Least principal value | Middle | Greatest |
| --- | --- | --- | --- | --- | --- | --- |
| Main | 52.1 | 73.1 | 39.8 | 21.4 | 40.5 | 87.4 |
| Repeated with other settings | 49.8 | 69.9 | 39.7 | 24.0 | 43.7 | 80.7 |

As a test, six supercells were drawn from the harmonic phonons' own distribution of displacements, with zero-point motion. This is the rms force that the harmonic constants miss in them, as a share of the whole, at the first of 100, 300 and 600 K where it passes 40%. The test's supercell is smaller than the phonons', and has harmonic constants of its own. A large share need not shift an element's mean frequency much.

| T (K) | All atoms of S4 | Cl | Nb | Ag |
| --- | --- | --- | --- | --- |
| 300 | 36% | 37% | 29% | 67% |
| 600 | 57% | 58% | 39% | 87% |

No bar covers anharmonicity beyond the quasi-harmonic level or the functional's error. With the force constants interpolated between the supercell's own wave vectors, S4 has imaginary modes down to 0.21i THz, which are left out of any sum that meets them. At q = (1/8, 1/16, −1/16) in the conventional cell's reciprocal axes, interpolation gives 0.21i THz, and a supercell that holds that wave vector gives 0.23 THz. So that mode is an artefact of the interpolation. In S4 57% of the rms force at 600 K isn't harmonic, so its values at that temperature and above are rough. For Ag in S4 67% of the rms force isn't harmonic at 300 K, so that element's motion is rough from there. No separate long-range electric term is added to the phonons, so the splitting of longitudinal from transverse optical modes is missing at Γ and rough near it. Values above room temperature assume that the phase survives.

## Thermal conductivity of the lattice of polymorph S4

The phonons here are calculated in the learned interatomic potential that was used for the structure search.

Phonons carry heat in two ways. Each mode travels as a particle until it is scattered, which gives κ = Σ c·v·v·τ/V from its heat capacity c, group velocity v and lifetime τ. Where branches lie closer together than their widths, heat also passes between them like a wave. That second part, the coherence, comes from the terms of the Green–Kubo formula that join two different branches at one wave vector, each weighted by a Lorentzian of their difference in frequency with the sum of their widths. It is negligible in simple crystals, but its share grows with temperature, and it can dominate in large or soft cells. Both need the modes' widths, and so the cubic part of the energy.

### Polymorph S4

The structure (36 atoms in the primitive cell) is at rest in the potential, and its harmonic constants come from a supercell of 1728 atoms.

#### How anharmonic it is

Six supercells were drawn at each temperature from the harmonic phonons' own distribution of displacements, with zero-point motion and without modes under 0.3 THz. The measure is the rms of the force that the harmonic constants miss, over the rms of the whole force. The test's supercell is smaller than the phonons', and has harmonic constants of its own. Perturbation theory is taken here to be rough where that passes 0.4.

| T (K) | All atoms | Cl | Nb | Ag |
| --- | --- | --- | --- | --- |
| 100 | 0.187 | 0.186 | 0.177 | 0.366 |
| 300 | 0.364 | 0.369 | 0.289 | 0.673 |
| 600 | 0.569 | 0.581 | 0.385 | 0.875 |

#### Third-order force constants

Each atom of the primitive cell was moved by ±0.03 Å along each axis, together with each atom within 6.37 Å of it, in a supercell of 108 atoms. That took 57,456 supercells. From the force F on a third atom, Φ = −[F(+,+) − F(+,−) − F(−,+) + F(−,−)]/(4h²), where h is the step. The constants were kept for the 36,846 ordered sets of three atoms, the first in the primitive cell, that all lie within that range of one another. They should not depend on the order of the three, and averaging over the orders changed them by 0.95%. They should also sum to zero over any one atom, since moving the whole crystal costs nothing. The cut-off breaks that rule slightly, and restoring it changed them by 0.98%.

#### Widths

A mode decays into two others, or merges with one, at a rate given by the golden rule, and its width is that rate over 2π. The sum runs over a mesh of 128 wave vectors, of which 68 are distinct, with tetrahedra for the conservation of energy. Natural isotopes add a width that doesn't depend on temperature. Widths here are full widths in THz, and a lifetime is τ = 1/(2π × width). These are the optical modes at Γ. The rule fails for a mode that is wider than its frequency, and overstates the isotopes' width in a flat branch. No separate long-range electric term is added to the phonons, so the splitting of longitudinal from transverse optical modes is missing at Γ and rough near it.

| Mode | THz | Width at 100 K | 300 K | 600 K | From isotopes | Lifetime at 300 K (ps) |
| --- | --- | --- | --- | --- | --- | --- |
| 4 | 0.72 | 0.0942 | 0.2945 | 0.5914 | 0.0001 | 0.540 |
| 5 | 0.75 | 0.0382 | 0.1197 | 0.2404 | 0.0000 | 1.33 |
| 6 | 0.83 | 0.0338 | 0.1067 | 0.2145 | 0.0001 | 1.49 |
| 7 | 0.88 | 0.0570 | 0.1799 | 0.3617 | 0.0002 | 0.884 |
| 8 | 0.99 | 0.0621 | 0.1932 | 0.3878 | 0.0001 | 0.824 |
| 9 | 1.05 | 0.0355 | 0.1134 | 0.2283 | 0.0001 | 1.40 |
| 10 | 1.09 | 0.0432 | 0.1349 | 0.2710 | 0.0001 | 1.18 |
| 11 | 1.15 | 0.0470 | 0.1471 | 0.2955 | 0.0002 | 1.08 |
| 12 | 1.24 | 0.0501 | 0.1595 | 0.3214 | 0.0002 | 0.997 |
| 13 | 1.37 | 0.0535 | 0.1686 | 0.3391 | 0.0002 | 0.943 |
| 14 | 1.41 | 0.0484 | 0.1520 | 0.3055 | 0.0002 | 1.05 |
| 15 | 1.49 | 0.0990 | 0.3079 | 0.6182 | 0.0002 | 0.517 |
| 16 | 1.50 | 0.0524 | 0.1649 | 0.3315 | 0.0005 | 0.962 |
| 17 | 1.57 | 0.0570 | 0.1792 | 0.3602 | 0.0019 | 0.879 |
| 18 | 1.67 | 0.0563 | 0.1740 | 0.3492 | 0.0009 | 0.910 |
| 19 | 1.72 | 0.0899 | 0.2791 | 0.5604 | 0.0007 | 0.569 |
| 20 | 1.74 | 0.1096 | 0.3367 | 0.6753 | 0.0015 | 0.471 |
| 21 | 1.78 | 0.1183 | 0.3684 | 0.7400 | 0.0004 | 0.432 |
| 22 | 1.84 | 0.0787 | 0.2464 | 0.4953 | 0.0017 | 0.641 |
| 23 | 1.89 | 0.1562 | 0.4774 | 0.9571 | 0.0005 | 0.333 |
| 24 | 1.93 | 0.0897 | 0.2860 | 0.5762 | 0.0014 | 0.554 |
| 25 | 2.05 | 0.0936 | 0.2882 | 0.5782 | 0.0013 | 0.550 |
| 26 | 2.06 | 0.1928 | 0.5855 | 1.1728 | 0.0009 | 0.271 |
| 27 | 2.09 | 0.0909 | 0.2862 | 0.5759 | 0.0005 | 0.555 |
| 28 | 2.14 | 0.1154 | 0.3663 | 0.7377 | 0.0035 | 0.430 |
| 29 | 2.28 | 0.0971 | 0.3021 | 0.6068 | 0.0045 | 0.519 |
| 30 | 2.32 | 0.0804 | 0.2577 | 0.5194 | 0.0021 | 0.612 |
| 31 | 2.39 | 0.0759 | 0.2414 | 0.4862 | 0.0002 | 0.659 |
| 32 | 2.55 | 0.1641 | 0.5081 | 1.0202 | 0.0000 | 0.313 |
| 33 | 2.63 | 0.1807 | 0.5673 | 1.1409 | 0.0041 | 0.279 |
| 34 | 2.69 | 0.1441 | 0.4442 | 0.8915 | 0.0019 | 0.357 |
| 35 | 2.74 | 0.1213 | 0.3800 | 0.7639 | 0.0018 | 0.417 |
| 36 | 2.81 | 0.1280 | 0.4019 | 0.8082 | 0.0026 | 0.394 |
| 37 | 2.95 | 0.0948 | 0.2912 | 0.5842 | 0.0029 | 0.541 |
| 38 | 3.07 | 0.1009 | 0.3190 | 0.6419 | 0.0063 | 0.489 |
| 39 | 3.12 | 0.0666 | 0.2251 | 0.4569 | 0.0085 | 0.681 |
| 40 | 3.15 | 0.0953 | 0.2979 | 0.5989 | 0.0089 | 0.519 |
| 41 | 3.34 | 0.0737 | 0.2320 | 0.4668 | 0.0080 | 0.663 |
| 42 | 3.48 | 0.1012 | 0.3214 | 0.6477 | 0.0007 | 0.494 |
| 43 | 3.51 | 0.1249 | 0.4028 | 0.8131 | 0.0256 | 0.372 |
| 44 | 3.62 | 0.1378 | 0.4429 | 0.8940 | 0.0271 | 0.339 |
| 45 | 3.74 | 0.0853 | 0.2709 | 0.5462 | 0.0078 | 0.571 |
| 46 | 3.76 | 0.0816 | 0.2543 | 0.5116 | 0.0291 | 0.562 |
| 47 | 3.82 | 0.1278 | 0.4131 | 0.8340 | 0.0095 | 0.377 |
| 48 | 3.87 | 0.0864 | 0.2686 | 0.5399 | 0.0169 | 0.558 |
| 49 | 4.00 | 0.1188 | 0.3754 | 0.7562 | 0.0284 | 0.394 |
| 50 | 4.05 | 0.0966 | 0.2922 | 0.5857 | 0.0316 | 0.492 |
| 51 | 4.11 | 0.0886 | 0.2724 | 0.5471 | 0.0021 | 0.580 |
| 52 | 4.16 | 0.0966 | 0.2989 | 0.6012 | 0.0095 | 0.516 |
| 53 | 4.28 | 0.0573 | 0.1758 | 0.3532 | 0.1153 | 0.547 |
| 54 | 4.49 | 0.0924 | 0.2821 | 0.5665 | 0.0072 | 0.550 |
| 55 | 4.52 | 0.0826 | 0.2486 | 0.4983 | 0.0117 | 0.612 |
| 56 | 4.60 | 0.0774 | 0.2340 | 0.4692 | 0.0042 | 0.668 |
| 57 | 4.77 | 0.0666 | 0.2034 | 0.4085 | 0.0248 | 0.697 |
| 58 | 4.82 | 0.0689 | 0.2199 | 0.4438 | 0.0234 | 0.654 |
| 59 | 4.88 | 0.0695 | 0.2068 | 0.4138 | 0.0267 | 0.682 |
| 60 | 4.90 | 0.0754 | 0.2233 | 0.4468 | 0.0075 | 0.690 |
| 61 | 4.95 | 0.0554 | 0.1639 | 0.3279 | 0.0359 | 0.797 |
| 62 | 4.98 | 0.0539 | 0.1621 | 0.3249 | 0.0233 | 0.859 |
| 63 | 5.07 | 0.0384 | 0.1092 | 0.2177 | 0.0034 | 1.41 |
| 64 | 5.13 | 0.0471 | 0.1426 | 0.2863 | 0.0130 | 1.02 |
| 65 | 5.21 | 0.0607 | 0.1824 | 0.3654 | 0.0397 | 0.717 |
| 66 | 5.25 | 0.1023 | 0.3001 | 0.5996 | 0.0179 | 0.501 |
| 67 | 5.35 | 0.0899 | 0.2591 | 0.5167 | 0.2543 | 0.310 |
| 68 | 5.55 | 0.1454 | 0.4227 | 0.8438 | 0.0316 | 0.350 |
| 69 | 5.65 | 0.1519 | 0.4500 | 0.9000 | 0.0359 | 0.328 |
| 70 | 5.73 | 0.1103 | 0.3250 | 0.6497 | 0.0411 | 0.435 |
| 71 | 5.78 | 0.1554 | 0.4427 | 0.8817 | 0.0188 | 0.345 |
| 72 | 5.86 | 0.1646 | 0.4697 | 0.9362 | 0.0284 | 0.320 |
| 73 | 5.94 | 0.1415 | 0.4123 | 0.8240 | 0.0052 | 0.381 |
| 74 | 5.99 | 0.0515 | 0.1543 | 0.3093 | 0.3723 | 0.302 |
| 75 | 6.18 | 0.1706 | 0.4929 | 0.9840 | 0.0000 | 0.323 |
| 76 | 6.34 | 0.1238 | 0.3674 | 0.7357 | 0.0000 | 0.433 |
| 77 | 6.49 | 0.1539 | 0.4311 | 0.8574 | 0.1815 | 0.260 |
| 78 | 6.56 | 0.1170 | 0.3325 | 0.6626 | 0.0000 | 0.479 |
| 79 | 6.73 | 0.0825 | 0.2365 | 0.4718 | 0.1216 | 0.444 |
| 80 | 6.96 | 0.1215 | 0.3821 | 0.7697 | the rule fails | none |
| 81 | 7.08 | 0.1833 | 0.5042 | 1.0000 | 0.3890 | 0.178 |
| 82 | 7.26 | 0.2089 | 0.5648 | 1.1183 | 0.0609 | 0.254 |
| 83 | 7.51 | 0.1528 | 0.4264 | 0.8472 | 0.0000 | 0.373 |
| 84 | 7.78 | 0.1093 | 0.3003 | 0.5966 | 0.0488 | 0.456 |
| 85 | 8.06 | 0.1277 | 0.3563 | 0.7092 | 0.0000 | 0.447 |
| 86 | 8.17 | 0.1522 | 0.4144 | 0.8214 | 0.4626 | 0.181 |
| 87 | 8.30 | 0.1429 | 0.3835 | 0.7595 | 0.0666 | 0.354 |
| 88 | 8.35 | 0.1247 | 0.3420 | 0.6798 | 0.0722 | 0.384 |
| 89 | 9.86 | 0.1063 | 0.2688 | 0.5275 | 0.0494 | 0.500 |
| 90 | 10.04 | 0.1115 | 0.2919 | 0.5755 | 0.0000 | 0.545 |
| 91 | 10.44 | 0.0680 | 0.1837 | 0.3639 | 0.0000 | 0.866 |
| 92 | 10.53 | 0.0584 | 0.1540 | 0.3041 | 0.0000 | 1.03 |
| 93 | 10.75 | 0.0565 | 0.1498 | 0.2957 | 0.0153 | 0.964 |
| 94 | 10.88 | 0.0340 | 0.0922 | 0.1828 | the rule fails | none |
| 95 | 11.18 | 0.1274 | 0.3412 | 0.6734 | 0.0000 | 0.466 |
| 96 | 11.34 | 0.0524 | 0.1302 | 0.2549 | 0.0057 | 1.17 |
| 97 | 11.44 | 0.0228 | 0.0593 | 0.1168 | 0.0970 | 1.02 |
| 98 | 11.54 | 0.0347 | 0.0925 | 0.1826 | 0.0201 | 1.41 |
| 99 | 11.69 | 0.0249 | 0.0676 | 0.1338 | 0.0450 | 1.41 |
| 100 | 11.84 | 0.0309 | 0.0747 | 0.1456 | 0.0631 | 1.15 |
| 101 | 11.93 | 0.0388 | 0.0893 | 0.1728 | 0.0844 | 0.916 |
| 102 | 12.01 | 0.0233 | 0.0574 | 0.1121 | 0.1081 | 0.962 |
| 103 | 12.20 | 0.0227 | 0.0569 | 0.1113 | 0.1008 | 1.01 |
| 104 | 12.34 | 0.0199 | 0.0494 | 0.0965 | 0.0000 | 3.22 |
| 105 | 12.52 | 0.0406 | 0.0931 | 0.1799 | 0.0000 | 1.71 |
| 106 | 12.80 | 0.0283 | 0.0663 | 0.1282 | 0.0944 | 0.991 |
| 107 | 12.96 | 0.0300 | 0.0709 | 0.1373 | 0.0520 | 1.30 |
| 108 | 13.01 | 0.0334 | 0.0781 | 0.1512 | 0.0299 | 1.47 |

Over the whole mesh at 300 K, with the branches numbered by frequency and the means weighted by heat capacity:

| Branch | Mean THz | Heat capacity (kJ/(m³ K)) | Mean speed (km/s) | Mean width (THz) | Particle conductivity (mW/(m K)) |
| --- | --- | --- | --- | --- | --- |
| 1 | 0.53 | 14.9 | 0.763 | 0.1318 | 15.1 |
| 2 | 0.62 | 14.9 | 0.727 | 0.1046 | 11.6 |
| 3 | 0.71 | 15.1 | 0.565 | 0.1437 | 8.5 |
| 4 | 0.78 | 15.2 | 0.411 | 0.1424 | 2.0 |
| 5 | 0.84 | 15.2 | 0.325 | 0.1631 | 1.0 |
| 6 | 0.90 | 15.2 | 0.366 | 0.1595 | 1.2 |
| 7 | 0.97 | 15.2 | 0.321 | 0.1596 | 0.7 |
| 8 | 1.03 | 15.2 | 0.426 | 0.1563 | 1.4 |
| 9 | 1.10 | 15.2 | 0.373 | 0.1553 | 1.1 |
| 10 | 1.15 | 15.2 | 0.300 | 0.1549 | 0.7 |
| 11 | 1.20 | 15.2 | 0.315 | 0.1832 | 0.6 |
| 12 | 1.27 | 15.2 | 0.304 | 0.1889 | 0.7 |
| 13 | 1.35 | 15.2 | 0.253 | 0.1973 | 0.4 |
| 14 | 1.41 | 15.2 | 0.285 | 0.2274 | 0.4 |
| 15 | 1.47 | 15.2 | 0.213 | 0.2145 | 0.2 |
| 16 | 1.52 | 15.2 | 0.185 | 0.2308 | 0.2 |
| 17 | 1.58 | 15.2 | 0.168 | 0.2161 | 0.1 |
| 18 | 1.63 | 15.2 | 0.190 | 0.2298 | 0.2 |
| 19 | 1.68 | 15.2 | 0.187 | 0.2882 | 0.1 |
| 20 | 1.74 | 15.2 | 0.202 | 0.3171 | 0.1 |
| 21 | 1.80 | 15.2 | 0.184 | 0.3423 | 0.1 |
| 22 | 1.84 | 15.2 | 0.153 | 0.3534 | 0.1 |
| 23 | 1.91 | 15.1 | 0.159 | 0.3711 | 0.1 |
| 24 | 1.95 | 15.1 | 0.171 | 0.3485 | 0.1 |
| 25 | 2.02 | 15.1 | 0.166 | 0.3109 | 0.1 |
| 26 | 2.07 | 15.1 | 0.183 | 0.3231 | 0.1 |
| 27 | 2.13 | 15.1 | 0.179 | 0.2933 | 0.1 |
| 28 | 2.19 | 15.1 | 0.139 | 0.2952 | 0.1 |
| 29 | 2.28 | 15.1 | 0.140 | 0.2780 | 0.1 |
| 30 | 2.34 | 15.1 | 0.159 | 0.2998 | 0.1 |
| 31 | 2.43 | 15.1 | 0.154 | 0.3969 | 0.1 |
| 32 | 2.50 | 15.1 | 0.211 | 0.4337 | 0.1 |
| 33 | 2.62 | 15.0 | 0.188 | 0.4259 | 0.1 |
| 34 | 2.70 | 15.0 | 0.170 | 0.4305 | 0.1 |
| 35 | 2.78 | 15.0 | 0.168 | 0.4199 | 0.1 |
| 36 | 2.89 | 15.0 | 0.219 | 0.3665 | 0.1 |
| 37 | 2.99 | 15.0 | 0.168 | 0.3451 | 0.1 |
| 38 | 3.05 | 15.0 | 0.128 | 0.2960 | 0.1 |
| 39 | 3.12 | 15.0 | 0.114 | 0.3493 | 0.0 |
| 40 | 3.15 | 14.9 | 0.072 | 0.2339 | 0.0 |
| 41 | 3.36 | 14.9 | 0.145 | 0.2409 | 0.1 |
| 42 | 3.44 | 14.9 | 0.119 | 0.3488 | 0.0 |
| 43 | 3.51 | 14.9 | 0.087 | 0.3861 | 0.0 |
| 44 | 3.61 | 14.8 | 0.079 | 0.4615 | 0.0 |
| 45 | 3.71 | 14.8 | 0.151 | 0.3042 | 0.1 |
| 46 | 3.77 | 14.8 | 0.106 | 0.2893 | 0.0 |
| 47 | 3.82 | 14.8 | 0.111 | 0.3247 | 0.0 |
| 48 | 3.86 | 14.8 | 0.107 | 0.3524 | 0.0 |
| 49 | 4.00 | 14.8 | 0.101 | 0.3992 | 0.0 |
| 50 | 4.05 | 14.7 | 0.102 | 0.3115 | 0.0 |
| 51 | 4.10 | 14.7 | 0.086 | 0.3181 | 0.0 |
| 52 | 4.19 | 14.7 | 0.128 | 0.3524 | 0.0 |
| 53 | 4.29 | 14.7 | 0.058 | 0.2415 | 0.0 |
| 54 | 4.52 | 14.6 | 0.134 | 0.2919 | 0.1 |
| 55 | 4.58 | 14.6 | 0.144 | 0.2564 | 0.1 |
| 56 | 4.65 | 14.6 | 0.140 | 0.2624 | 0.1 |
| 57 | 4.75 | 14.6 | 0.092 | 0.2188 | 0.0 |
| 58 | 4.83 | 14.5 | 0.091 | 0.2624 | 0.0 |
| 59 | 4.87 | 14.5 | 0.096 | 0.2022 | 0.0 |
| 60 | 4.91 | 14.5 | 0.098 | 0.1914 | 0.0 |
| 61 | 4.94 | 14.5 | 0.070 | 0.2454 | 0.0 |
| 62 | 4.96 | 14.5 | 0.089 | 0.2177 | 0.0 |
| 63 | 5.08 | 14.5 | 0.041 | 0.2733 | 0.0 |
| 64 | 5.13 | 14.4 | 0.101 | 0.1781 | 0.1 |
| 65 | 5.19 | 14.4 | 0.119 | 0.2283 | 0.1 |
| 66 | 5.23 | 14.4 | 0.090 | 0.2546 | 0.0 |
| 67 | 5.36 | 14.4 | 0.048 | 0.4491 | 0.0 |
| 68 | 5.50 | 14.3 | 0.173 | 0.4452 | 0.1 |
| 69 | 5.62 | 14.3 | 0.127 | 0.5027 | 0.0 |
| 70 | 5.72 | 14.2 | 0.108 | 0.4248 | 0.0 |
| 71 | 5.77 | 14.2 | 0.138 | 0.4043 | 0.0 |
| 72 | 5.90 | 14.2 | 0.143 | 0.5251 | 0.0 |
| 73 | 5.98 | 14.2 | 0.084 | 0.5146 | 0.0 |
| 74 | 6.02 | 14.1 | 0.097 | 0.4436 | 0.0 |
| 75 | 6.23 | 14.1 | 0.106 | 0.6327 | 0.0 |
| 76 | 6.42 | 14.0 | 0.113 | 0.7088 | 0.0 |
| 77 | 6.50 | 14.0 | 0.077 | 0.5913 | 0.0 |
| 78 | 6.61 | 13.9 | 0.106 | 0.7104 | 0.0 |
| 79 | 6.72 | 13.9 | 0.148 | 0.3383 | 0.1 |
| 80 | 6.97 | 13.8 | 0.023 | the rule fails | 0.0 |
| 81 | 7.07 | 13.7 | 0.048 | 0.8772 | 0.0 |
| 82 | 7.26 | 13.7 | 0.140 | 0.7245 | 0.0 |
| 83 | 7.61 | 13.5 | 0.231 | 0.4662 | 0.1 |
| 84 | 7.79 | 13.4 | 0.279 | 0.4467 | 0.2 |
| 85 | 8.14 | 13.3 | 0.138 | 0.6196 | 0.0 |
| 86 | 8.23 | 13.2 | 0.229 | 0.5253 | 0.1 |
| 87 | 8.35 | 13.2 | 0.175 | 0.5765 | 0.0 |
| 88 | 8.44 | 13.1 | 0.149 | 0.5312 | 0.0 |
| 89 | 9.91 | 12.4 | 0.340 | 0.3545 | 0.3 |
| 90 | 10.16 | 12.3 | 0.336 | 0.3443 | 0.3 |
| 91 | 10.47 | 12.1 | 0.127 | 0.4098 | 0.0 |
| 92 | 10.59 | 12.1 | 0.227 | 0.2950 | 0.1 |
| 93 | 10.80 | 12.0 | 0.203 | 0.3229 | 0.1 |
| 94 | 10.91 | 11.9 | 0.109 | the rule fails | 0.0 |
| 95 | 11.23 | 11.7 | 0.213 | 0.4380 | 0.1 |
| 96 | 11.42 | 11.6 | 0.309 | 0.2053 | 0.4 |
| 97 | 11.57 | 11.6 | 0.348 | 0.1703 | 0.8 |
| 98 | 11.70 | 11.5 | 0.407 | 0.1474 | 1.2 |
| 99 | 11.83 | 11.4 | 0.380 | 0.1574 | 0.8 |
| 100 | 11.92 | 11.4 | 0.357 | 0.1856 | 0.5 |
| 101 | 12.00 | 11.3 | 0.292 | 0.1718 | 0.4 |
| 102 | 12.12 | 11.3 | 0.316 | 0.1985 | 0.6 |
| 103 | 12.22 | 11.2 | 0.371 | 0.1488 | 0.7 |
| 104 | 12.43 | 11.1 | 0.262 | 0.1683 | 0.4 |
| 105 | 12.63 | 11.0 | 0.538 | 0.1053 | 2.7 |
| 106 | 12.81 | 10.9 | 0.394 | 0.1646 | 0.8 |
| 107 | 12.94 | 10.8 | 0.601 | 0.2137 | 2.2 |
| 108 | 13.16 | 10.7 | 0.716 | 0.1080 | 3.6 |

The heat capacity comes to 1.52 MJ/(m³ K), and the last column to 0.0659 W/(m K). The mean mode moves at 0.20 km/s and has a width of 0.34 THz, against a mean spacing between branches of 13.45/108 = 0.12 THz. Weighted by the particle conductivity, the median speed is 1.14 km/s, the median lifetime 1.8 ps and the median mean free path 2.1 nm.

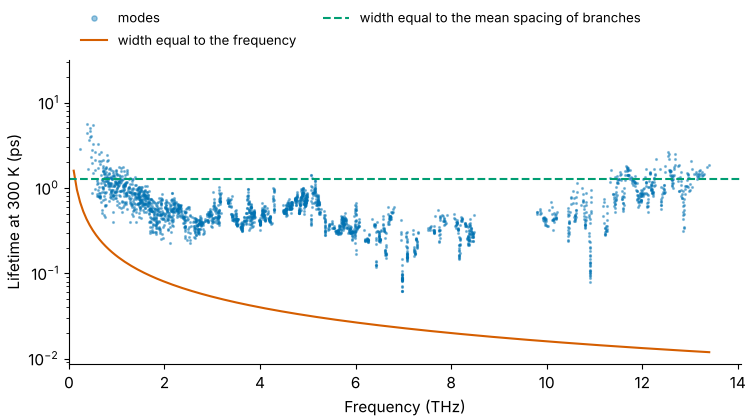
The lifetimes at 300 K of 2,500 modes of S4, picked at random from the mesh's distinct wave vectors. Modes below the dashed line overlap their neighbours, as do some above it where branches crowd. Below the solid line a mode would hardly oscillate, and none of those drawn lies there. The short lifetimes in flat branches from 7.0 THz up are probably artefacts of the rule for isotopes, which fails there.

#### The conductivity

Conductivities are in W/(m K). x, y and z are the Cartesian axes in which the conventional cell's unit vectors are a = (−1.000, 0.000, 0.000), b = (−0.282, −0.959, 0.000), c = (−0.005, −0.005, 1.000).

| T (K) | xx | yy | zz | yz | xz | xy | Mean as particles | Mean between branches | Mean in total | Width ÷ frequency, capped at 100%, mean by heat capacity |
| --- | --- | --- | --- | --- | --- | --- | --- | --- | --- | --- |
| 50 | 0.378 | 0.403 | 0.369 | −0.026 | 0.012 | −0.052 | 0.319 | 0.064 | 0.383 | 2.1% |
| 100 | 0.266 | 0.282 | 0.263 | −0.013 | 0.001 | −0.025 | 0.154 | 0.116 | 0.271 | 3.6% |
| 150 | 0.257 | 0.269 | 0.253 | −0.009 | −0.002 | −0.019 | 0.110 | 0.150 | 0.260 | 5.0% |
| 200 | 0.262 | 0.271 | 0.256 | −0.008 | −0.003 | −0.016 | 0.089 | 0.174 | 0.263 | 6.4% |
| 300 | 0.273 | 0.281 | 0.266 | −0.007 | −0.004 | −0.012 | 0.066 | 0.207 | 0.273 | 9.1% |
| 400 | 0.283 | 0.290 | 0.275 | −0.007 | −0.003 | −0.008 | 0.053 | 0.230 | 0.283 | 12.0% |
| 500 | 0.293 | 0.299 | 0.285 | −0.008 | −0.003 | −0.006 | 0.044 | 0.248 | 0.292 | 14.8% |
| 600 | 0.302 | 0.308 | 0.294 | −0.009 | −0.002 | −0.003 | 0.038 | 0.263 | 0.301 | 17.7% |
| 750 | 0.316 | 0.320 | 0.306 | −0.010 | −0.001 | 0.000 | 0.031 | 0.283 | 0.314 | 22.0% |
| 900 | 0.329 | 0.331 | 0.318 | −0.011 | 0.000 | 0.002 | 0.027 | 0.299 | 0.326 | 26.3% |

At 300 K the principal values are 0.258, 0.272 and 0.290, and the terms between branches give 76% of the mean. From 300 to 600 K the mean goes as T to the power 0.14, where particles with a classical heat capacity would give −1. The value at 50 K hangs on few modes, and is the least sure.

With the heat capacity C, the mean conductivity gives the diffusivity κ/C, which sets how fast a change of temperature spreads, and the effusivity √(κC), which sets how much heat a surface takes up.

| T (K) | κ (W/(m K)) | C (MJ/(m³ K)) | Diffusivity (mm²/s) | Effusivity (W √s/(m² K)) |
| --- | --- | --- | --- | --- |
| 100 | 0.271 | 1.04 | 0.261 | 530 |
| 300 | 0.273 | 1.52 | 0.180 | 640 |
| 600 | 0.301 | 1.61 | 0.187 | 700 |

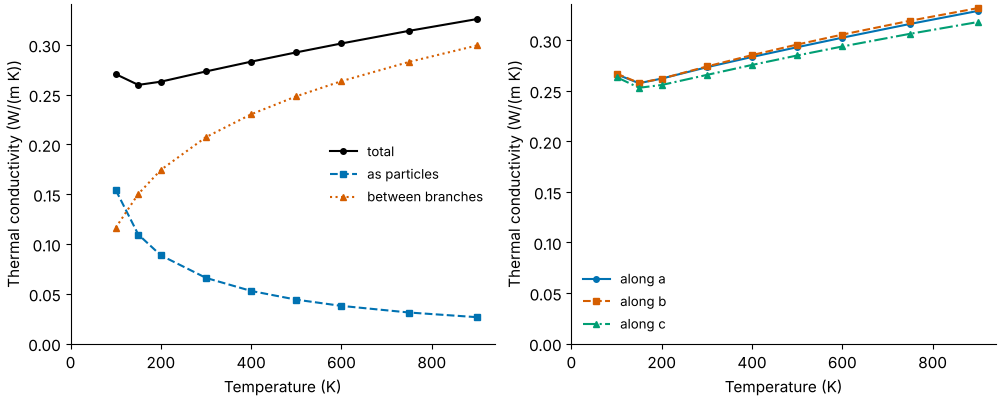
The lattice's thermal conductivity of S4, from the first run (on a mesh, with Lorentzian lines), as the mean over directions with its two parts (left), and in total along the conventional cell's axes (right).

#### Which phonons carry it

| Frequency (THz) | Particle conductivity at 300 K (mW/(m K)) |
| --- | --- |
| 0.00 to 0.67 | 34.4 |
| 0.67 to 1.34 | 10.2 |
| 1.34 to 2.01 | 2.0 |
| 2.01 to 2.68 | 0.8 |
| 2.68 to 3.35 | 0.5 |
| 3.35 to 4.02 | 0.3 |
| 4.02 to 4.69 | 0.3 |
| 4.69 to 5.36 | 0.4 |
| 5.36 to 6.03 | 0.2 |
| 6.03 to 6.70 | 0.1 |
| 6.70 to 7.37 | 0.1 |
| 7.37 to 8.04 | 0.3 |
| 8.04 to 8.71 | 0.3 |
| 8.71 to 9.38 | 0.0 |
| 9.38 to 10.05 | 0.3 |
| 10.05 to 10.72 | 0.5 |
| 10.72 to 11.39 | 0.3 |
| 11.39 to 12.06 | 4.0 |
| 12.06 to 12.73 | 4.4 |
| 12.73 to 13.40 | 6.6 |

| Mean free path up to (nm) | Share of the particle conductivity |
| --- | --- |
| 0.060 | 1.0% |
| 0.12 | 4.1% |
| 0.24 | 9.2% |
| 0.48 | 17.5% |
| 0.96 | 31.8% |
| 1.9 | 47.8% |
| 3.9 | 59.2% |
| 7.7 | 78.7% |
| 15 | 95.3% |

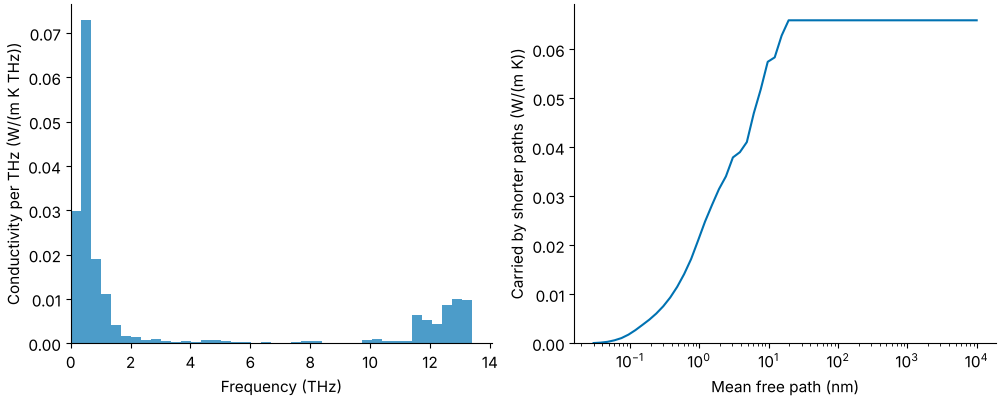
Which phonons of S4 carry the particle part of the conductivity at 300 K, by frequency (left) and accumulated over mean free path (right). Half of it comes from under 0.6 THz, and half from paths shorter than 2.1 nm.

Walls a distance L apart add a rate of about v/L to each mode. This is the mean conductivity with them, taking the terms between branches as unchanged, beside that of an isotopically pure crystal.

| T (K) | Large crystal | L = 10 nm | L = 30 nm | L = 100 nm | L = 1,000 nm | No isotopes |
| --- | --- | --- | --- | --- | --- | --- |
| 100 | 0.271 | 0.195 | 0.225 | 0.251 | 0.268 | unbounded in this theory |
| 300 | 0.273 | 0.257 | 0.266 | 0.271 | 0.273 | unbounded in this theory |
| 600 | 0.301 | 0.296 | 0.299 | 0.301 | 0.301 | unbounded in this theory |

#### Convergence

At 300 K, as means over directions in W/(m K):

| Run | Wave vectors | Range of the constants (Å) | As particles | Between branches | Total |
| --- | --- | --- | --- | --- | --- |
| Main | 128 | 6.37 | 0.066 | 0.207 | 0.273 |
| Coarser mesh | 54 | 6.37 | 0.071 | 0.206 | 0.277 |
| Coarser mesh and shorter range | 54 | 5.23 | 0.066 | 0.207 | 0.273 |

The runs' differences give an error bar on the mean at 300 K. Where the finer mesh gives more, what a mesh misses is taken to go as its spacing.

| Source | Arithmetic | Change (W/(m K)) |
| --- | --- | --- |
| Mesh | 0.277 − 0.273 | 0.004 |
| Range of the constants | 0.273 − 0.277 | −0.004 |

The root of the sum of their squares is 0.006 W/(m K).

A finite mesh misses the longest sound waves, and relaxation times treat collisions that keep the crystal momentum as if they resisted the flow. Both tend to make the value too low, and leaving out four-phonon scattering and defects makes it too high.

### The polymorph's values

At 300 K the mean is 0.273 ± 0.006 W/(m K). That bar is the mean's alone, and covers the mesh and the range of the third-order constants, but those constants weren't tested against DFT for S4. It doesn't cover the harmonic supercell's size, four-phonon scattering, the shift of frequencies with temperature or defects, which may matter more.

At 300 K S4 conducts 0.273, 0.274 and 0.266 W/(m K) along its conventional axes a, b and c. Half of its particle part comes from mean free paths under 2.1 nm, and grains of 30 nm would bring the mean down to 0.266 W/(m K).

The formula for the coherence counts beating within one layer, chain or molecular unit as flow, even where no force joins that unit to the next. So it can overstate the conductivity across weak bonds, and with it the mean, which the bar doesn't cover. In S4 the modes' widths at 300 K average 9% of their frequencies, counting none as over 100%, and modes wider than their frequency hold 0.0% of the heat capacity. The theory takes the widths to be small, so the value is far rougher than its bar. With the force constants interpolated between the supercell's own wave vectors, S4 has imaginary modes down to 0.21i THz, which are left out of any sum that meets them. At q = (1/8, 1/16, −1/16) in the conventional cell's reciprocal axes, interpolation gives 0.21i THz, and a supercell that holds that wave vector gives 0.23 THz. So that mode is an artefact of the interpolation. In S4 57% of the rms force at 600 K isn't harmonic, so its values at that temperature and above are rough. For Ag in S4 67% of the rms force isn't harmonic at 300 K, so that element's motion is rough from there. No separate long-range electric term is added to the phonons, so the splitting of longitudinal from transverse optical modes is missing at Γ and rough near it. The values are for a perfect crystal, and assume that the phase survives at each temperature.

The terms between branches here have Lorentzian lines, which overstate the pairs of modes that lie far apart in frequency. A rough test took the modes as damped oscillators instead, with 16 wave vectors, a small supercell and the widths found before. At 300 K it lowers the mean conductivity of S4 by 13%, or 15% in the worst direction. So the values with Lorentzians are probably too high by about that much, which their bars don't cover.

These values are the first run's, whose Lorentzian lines overstate the terms between branches. Those of the later run, with no mesh and with damped oscillators, replace them.

## Inelastic neutron scattering of polymorph S4

The phonons here are calculated in the learned interatomic potential that was used for the structure search.

A neutron that creates a phonon loses that phonon's energy, so the scattering at each momentum transfer Q maps the spectrum. For one mode of angular frequency ω and eigenvector e, the strength is |Σ b·exp(−Q·U·Q/2)·(Q·e)/√m|²·(n + 1)·ħ/(2ω). Σ runs over the primitive cell's N atoms, b is the natural element's coherent scattering length in pymatgen's table, U the atom's mean square displacement, m its mass and n the mode's occupation. The dynamical matrix is taken at Q with the atoms' positions in its phases, so e already holds the phase factor through which the atoms interfere. S(Q, E) is the sum of the strengths in an energy bin, averaged over the directions of Q, and divided by N and by the bin's width. Modes under 0.1 THz are left out.

### Polymorph S4

The phonons are the learned potential's, from a supercell of 1728 atoms. In each of 40 shells of Q, 0.25 1/Å thick, 100 vectors were drawn at random. The table gives S(Q, E) in thousandths of fm² per meV and atom, averaged over ranges of Q in 1/Å. Empty rows are skipped. Below the optical modes the scattering comes from few of the vectors, and is the least sure. Warming fills the low modes, but its thermal factor also weakens every one-phonon line, so the warm spectrum can lie under the cold one at high energies.

| Energy (meV) | 20 K, Q 0 to 2 | 20 K, Q 2 to 4 | 20 K, Q 4 to 6 | 20 K, Q 6 to 8 | 20 K, Q 8 to 10 | 300 K, Q 2 to 10 |
| --- | --- | --- | --- | --- | --- | --- |
| 0.0 to 1.4 | 4.6 | 119.4 | 295.0 | 377.3 | 446.3 | 1096.0 |
| 1.4 to 2.9 | 8.1 | 241.4 | 447.5 | 855.4 | 1291.1 | 1504.3 |
| 2.9 to 4.3 | 17.5 | 268.3 | 689.3 | 1184.6 | 1785.9 | 1532.9 |
| 4.3 to 5.8 | 19.1 | 223.3 | 551.4 | 974.3 | 1432.6 | 1003.6 |
| 5.8 to 7.2 | 23.8 | 233.3 | 578.4 | 1014.5 | 1385.7 | 816.5 |
| 7.2 to 8.7 | 21.4 | 189.2 | 494.3 | 846.8 | 1164.4 | 587.1 |
| 8.7 to 10.1 | 17.9 | 148.0 | 349.5 | 605.1 | 850.5 | 364.1 |
| 10.1 to 11.6 | 11.4 | 87.2 | 215.3 | 351.7 | 521.9 | 197.7 |
| 11.6 to 13.0 | 13.2 | 96.6 | 229.2 | 391.2 | 554.3 | 194.1 |
| 13.0 to 14.5 | 8.6 | 58.2 | 127.2 | 234.8 | 331.4 | 103.5 |
| 14.5 to 15.9 | 11.7 | 89.9 | 216.9 | 360.8 | 510.9 | 159.1 |
| 15.9 to 17.4 | 11.1 | 72.3 | 169.8 | 303.7 | 429.3 | 120.2 |
| 17.4 to 18.8 | 4.2 | 35.6 | 82.3 | 129.7 | 196.4 | 52.1 |
| 18.8 to 20.2 | 9.3 | 71.4 | 164.9 | 274.1 | 392.3 | 101.4 |
| 20.2 to 21.7 | 13.2 | 83.0 | 203.8 | 353.9 | 494.8 | 118.2 |
| 21.7 to 23.1 | 5.4 | 31.3 | 74.2 | 135.6 | 176.8 | 42.1 |
| 23.1 to 24.6 | 8.3 | 45.0 | 115.3 | 197.3 | 283.0 | 66.8 |
| 24.6 to 26.0 | 6.3 | 34.7 | 85.5 | 148.8 | 202.1 | 48.9 |
| 26.0 to 27.5 | 5.4 | 30.2 | 78.2 | 136.3 | 189.5 | 45.3 |
| 27.5 to 28.9 | 3.2 | 21.6 | 53.1 | 92.5 | 136.1 | 36.5 |
| 28.9 to 30.4 | 3.6 | 20.8 | 50.2 | 88.8 | 126.8 | 31.8 |
| 30.4 to 31.8 | 1.4 | 9.6 | 23.6 | 42.5 | 56.3 | 14.1 |
| 31.8 to 33.3 | 1.4 | 9.2 | 22.9 | 40.8 | 62.3 | 14.3 |
| 33.3 to 34.7 | 3.8 | 27.0 | 68.5 | 120.4 | 173.1 | 40.6 |
| 34.7 to 36.2 | 1.1 | 8.2 | 19.9 | 37.4 | 50.7 | 11.8 |
| 39.1 to 40.5 | 0.1 | 0.4 | 0.9 | 1.9 | 2.1 | 0.5 |
| 40.5 to 41.9 | 1.7 | 7.4 | 20.4 | 36.1 | 49.5 | 10.9 |
| 41.9 to 43.4 | 1.7 | 8.7 | 24.1 | 42.8 | 61.8 | 12.4 |
| 43.4 to 44.8 | 2.2 | 11.7 | 32.6 | 58.2 | 75.0 | 15.5 |
| 44.8 to 46.3 | 1.1 | 6.2 | 16.1 | 29.2 | 40.3 | 7.3 |
| 46.3 to 47.7 | 2.2 | 10.4 | 30.9 | 52.7 | 70.1 | 13.5 |
| 47.7 to 49.2 | 2.8 | 12.9 | 36.4 | 64.3 | 86.8 | 16.2 |
| 49.2 to 50.6 | 3.8 | 17.2 | 48.0 | 79.4 | 107.6 | 20.5 |
| 50.6 to 52.1 | 1.6 | 6.6 | 19.1 | 33.3 | 43.3 | 8.0 |
| 52.1 to 53.5 | 2.4 | 9.7 | 29.5 | 46.5 | 64.3 | 12.0 |
| 53.5 to 55.0 | 1.1 | 4.6 | 14.7 | 23.2 | 33.4 | 5.9 |
| 55.0 to 56.4 | 0.1 | 0.4 | 1.5 | 2.0 | 3.5 | 0.6 |

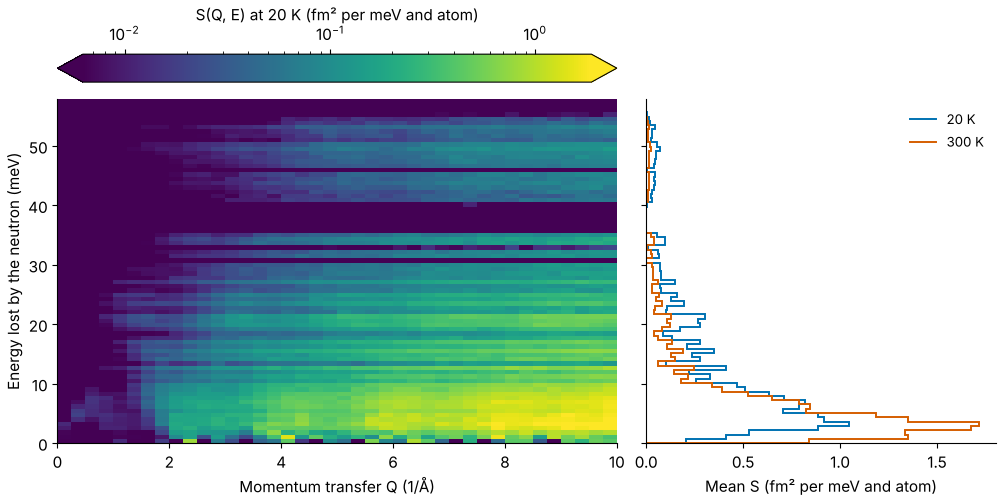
The coherent one-phonon scattering by a powder of S4 at 20 K (left, on a logarithmic scale), and its mean over Q from 2 to 10 1/Å at two temperatures (right). The speckle comes from sampling 100 vectors in each shell of Q.

These are the peaks of the mean spectrum at 20 K. A peak is a bin, 0.72 meV wide, that stands over three combined standard errors above the dip between it and any higher one. The search starts after the first bin that lies wholly above 0.1 THz, and at most the ten highest are listed.

| Energy (meV) | THz | S (fm² per meV and atom) | Standard error of S over ten batches of directions |
| --- | --- | --- | --- |
| 3.3 | 0.79 | 1.0467 | ±0.0234 |
| 6.9 | 1.66 | 0.8169 | ±0.0110 |
| 11.2 | 2.71 | 0.3307 | ±0.0045 |
| 12.7 | 3.06 | 0.4135 | ±0.0057 |
| 14.1 | 3.41 | 0.2752 | ±0.0041 |
| 15.5 | 3.76 | 0.3509 | ±0.0036 |
| 17.0 | 4.11 | 0.2790 | ±0.0053 |
| 21.3 | 5.16 | 0.3017 | ±0.0037 |
| 23.5 | 5.68 | 0.1927 | ±0.0027 |
| 24.9 | 6.03 | 0.1597 | ±0.0020 |

### Limits

As a test, six supercells were drawn from the harmonic phonons' own distribution of displacements, with zero-point motion. This is the rms force that the harmonic constants miss in them, as a share of the whole, at the first of 100, 300 and 600 K where it passes 40%. The test's supercell is smaller than the phonons', and has harmonic constants of its own. A large share need not shift an element's mean frequency much.

| T (K) | All atoms of S4 | Cl | Nb | Ag |
| --- | --- | --- | --- | --- |
| 300 | 36% | 37% | 29% | 67% |
| 600 | 57% | 58% | 39% | 87% |

The bars cover the sampling alone. Incoherent scattering, absorption, scattering by several phonons and the modes' widths are left out, as is which Q and E an instrument can reach. With the force constants interpolated between the supercell's own wave vectors, S4 has imaginary modes down to 0.21i THz, which are left out of any sum that meets them. At q = (1/8, 1/16, −1/16) in the conventional cell's reciprocal axes, interpolation gives 0.21i THz, and a supercell that holds that wave vector gives 0.23 THz. So that mode is an artefact of the interpolation. In S4 57% of the rms force at 600 K isn't harmonic, so its values at that temperature and above are rough. For Ag in S4 67% of the rms force isn't harmonic at 300 K, so that element's motion is rough from there. No separate long-range electric term is added to the phonons, so the splitting of longitudinal from transverse optical modes is missing at Γ and rough near it.

## Powder patterns and thermal motion of polymorph S4

DFT here is VASP in r²SCAN+rVV10.

The phonons here are calculated in the learned interatomic potential that was used for the structure search.

A powder pattern is how a laboratory would recognise the phase. The lines' places follow from the cell by Bragg's law, λ = 2d sin θ, and their strengths from the structure factor F = Σ f·exp(−2π² g·U·g)·exp(2πi g·r), summed over the atoms. Here g is the reciprocal vector of length 1/d, r an atom's place, U its tensor of mean square displacements, and f its scattering strength. For X-rays f starts at the atomic number and falls with sin θ/λ, and for neutrons it's a fixed length, which doesn't grow with the atomic number. Both come from standard tables for neutral, natural atoms. The wavelength is set to λ = 1.5406 Å (copper Kα₁) throughout.

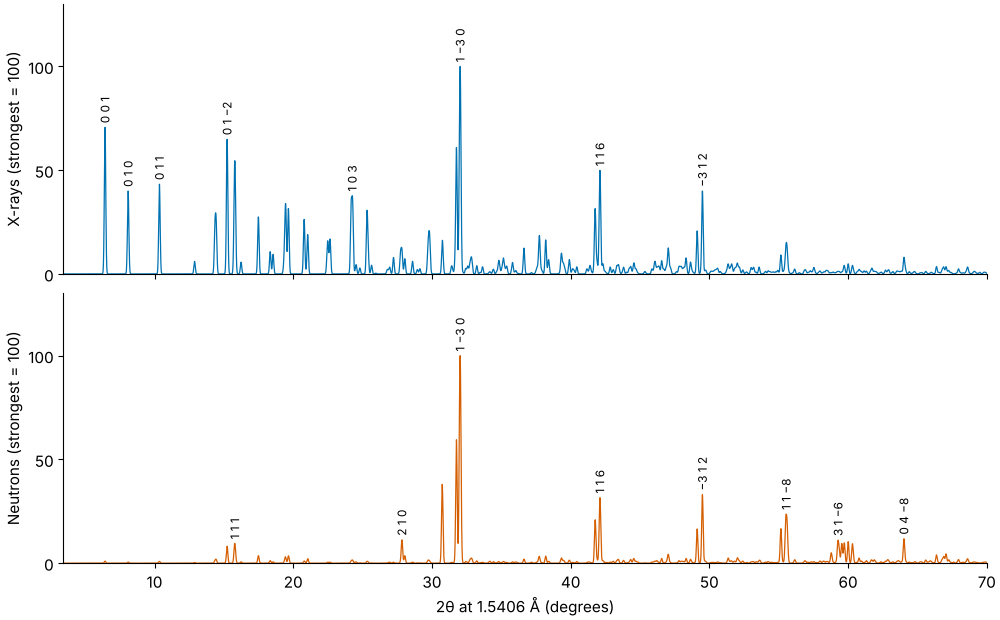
The calculated powder pattern of S4, for X-rays (top) and neutrons (bottom). Lines are given a full width of 0.12°, and some strong peaks are labelled, in the conventional cell of S4, by the reflection that adds the most at their top.

### Polymorph S4

DFT's static cell, in P1, has a = 6.302, b = 11.155 and c = 13.554 Å, with α = 89.9°, β = 89.7° and γ = 73.9°. The thermal strain comes from the learned potential's phonons in twelve strained cells. To first order it is the elastic compliance times Σ E·γ/V, where E is a mode's energy with its zero-point part, γ its Grüneisen tensor and V the volume. At 300 K that gives 1.63%, 2.23% and 1.27% along a, b and c. The cell then has a = 6.405, b = 11.404 and c = 13.726 Å, with α = 90.1°, β = 90.1° and γ = 73.0°, which is 4.7% larger in volume. The fractional coordinates are left as DFT's.

#### Thermal motion

An atom of mass m has U = Σ E·e·e*/(m·ω²), averaged over the mesh's wave vectors and summed over the branches, where E is a mode's energy with its zero-point part and e the atom's part of its eigenvector. These come from the learned potential's harmonic phonons, on a mesh of 12×6×6. A finite mesh misses a little of the longest waves' motion. At 300 K the distinct sites have the following, in Å², with B = 8π²U for the mean.

| Element and Wyckoff letter | x | y | z | Least U | Middle | Greatest | Mean U | B |
| --- | --- | --- | --- | --- | --- | --- | --- | --- |
| Cl a | 0.4347 | 0.8046 | 0.2959 | 0.0231 | 0.0336 | 0.0467 | 0.0345 | 2.72 |
| Cl a | 0.1350 | 0.0837 | 0.6733 | 0.0243 | 0.0398 | 0.0565 | 0.0402 | 3.17 |
| Cl a | 0.7158 | 0.9207 | 0.5871 | 0.0251 | 0.0430 | 0.0482 | 0.0388 | 3.06 |
| Cl a | 0.3500 | 0.0652 | 0.4267 | 0.0210 | 0.0344 | 0.0479 | 0.0344 | 2.72 |
| Cl a | 0.2716 | 0.0683 | 0.9244 | 0.0229 | 0.0354 | 0.0514 | 0.0365 | 2.89 |
| Cl a | 0.7474 | 0.9031 | 0.0802 | 0.0223 | 0.0343 | 0.0453 | 0.0340 | 2.69 |
| Cl a | 0.7212 | 0.2366 | 0.5051 | 0.0225 | 0.0429 | 0.0545 | 0.0399 | 3.15 |
| Cl a | 0.1240 | 0.3591 | 0.5711 | 0.0240 | 0.0389 | 0.0481 | 0.0370 | 2.92 |
| Cl a | 0.2253 | 0.3644 | 0.0798 | 0.0239 | 0.0301 | 0.0400 | 0.0313 | 2.47 |
| Cl a | 0.5850 | 0.2452 | 0.2512 | 0.0197 | 0.0327 | 0.0378 | 0.0300 | 2.37 |
| Cl a | 0.8504 | 0.9122 | 0.3460 | 0.0216 | 0.0397 | 0.0504 | 0.0372 | 2.94 |
| Cl a | 0.8239 | 0.6510 | 0.4587 | 0.0224 | 0.0383 | 0.0507 | 0.0372 | 2.93 |
| Cl a | 0.8780 | 0.6159 | 0.9519 | 0.0244 | 0.0396 | 0.0555 | 0.0399 | 3.15 |
| Cl a | 0.4758 | 0.7686 | 0.7803 | 0.0245 | 0.0386 | 0.0588 | 0.0406 | 3.21 |
| Cl a | 0.7327 | 0.1750 | 0.9807 | 0.0201 | 0.0279 | 0.0468 | 0.0316 | 2.50 |
| Cl a | 0.0968 | 0.0687 | 0.1568 | 0.0218 | 0.0301 | 0.0410 | 0.0309 | 2.44 |
| Cl a | 0.2780 | 0.7968 | 0.0323 | 0.0212 | 0.0381 | 0.0487 | 0.0360 | 2.84 |
| Cl a | 0.9105 | 0.9160 | 0.8444 | 0.0231 | 0.0388 | 0.0487 | 0.0369 | 2.91 |
| Cl a | 0.2973 | 0.7942 | 0.5337 | 0.0248 | 0.0433 | 0.0507 | 0.0396 | 3.12 |
| Cl a | 0.0283 | 0.6351 | 0.2086 | 0.0203 | 0.0390 | 0.0458 | 0.0350 | 2.76 |
| Cl a | 0.4784 | 0.4924 | 0.8855 | 0.0231 | 0.0442 | 0.0521 | 0.0398 | 3.14 |
| Cl a | 0.0011 | 0.6264 | 0.7133 | 0.0253 | 0.0373 | 0.0437 | 0.0355 | 2.80 |
| Cl a | 0.6037 | 0.2172 | 0.7389 | 0.0261 | 0.0370 | 0.0491 | 0.0374 | 2.95 |
| Cl a | 0.9886 | 0.3544 | 0.8091 | 0.0202 | 0.0248 | 0.0364 | 0.0271 | 2.14 |
| Cl a | 0.5649 | 0.5237 | 0.1519 | 0.0201 | 0.0309 | 0.0472 | 0.0327 | 2.58 |
| Cl a | 0.0430 | 0.3558 | 0.3117 | 0.0214 | 0.0370 | 0.0388 | 0.0324 | 2.56 |
| Cl a | 0.4042 | 0.5047 | 0.3867 | 0.0241 | 0.0369 | 0.0532 | 0.0381 | 3.00 |
| Cl a | 0.6127 | 0.4933 | 0.6502 | 0.0207 | 0.0253 | 0.0342 | 0.0267 | 2.11 |
| Nb a | 0.2893 | 0.4534 | 0.2368 | 0.0200 | 0.0209 | 0.0251 | 0.0220 | 1.74 |
| Nb a | 0.8822 | 0.2693 | 0.6521 | 0.0209 | 0.0236 | 0.0291 | 0.0245 | 1.94 |
| Nb a | 0.7237 | 0.5827 | 0.8069 | 0.0206 | 0.0246 | 0.0288 | 0.0247 | 1.95 |
| Nb a | 0.0157 | 0.9780 | 0.9917 | 0.0210 | 0.0225 | 0.0237 | 0.0224 | 1.77 |
| Nb a | 0.5778 | 0.8443 | 0.4501 | 0.0207 | 0.0258 | 0.0267 | 0.0244 | 1.92 |
| Ag a | 0.8513 | 0.3220 | 0.0953 | 0.0302 | 0.0393 | 0.0878 | 0.0525 | 4.14 |
| Ag a | 0.9611 | 0.1175 | 0.3543 | 0.0340 | 0.0471 | 0.0852 | 0.0554 | 4.38 |
| Ag a | 0.5001 | 0.0352 | 0.2155 | 0.0341 | 0.0447 | 0.0616 | 0.0468 | 3.69 |

| T (K) | Mean U of Cl | Mean U of Nb | Mean U of Ag |
| --- | --- | --- | --- |
| 0 | 0.0045 | 0.0021 | 0.0037 |
| 100 | 0.0127 | 0.0082 | 0.0175 |
| 200 | 0.0239 | 0.0158 | 0.0345 |
| 300 | 0.0354 | 0.0236 | 0.0516 |
| 400 | 0.0470 | 0.0314 | 0.0687 |
| 600 | 0.0703 | 0.0470 | 0.1029 |
| 900 | 0.1052 | 0.0704 | 0.1543 |

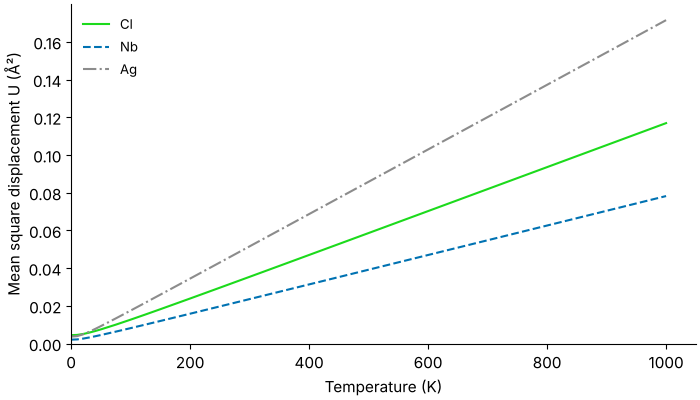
The harmonic mean square displacement along one direction in S4, averaged over directions and over each element's atoms. What remains at 0 K is zero-point motion.

#### The strongest X-ray line, worked through

For 0 0 1, d = 13.7261 Å, so 2θ = 6.43° and sin θ/λ = 0.0364 per Å. Each element's sum is over its atoms in the calculated cell of 36, and holds their phases and thermal factors.

| Element | f (electrons) | Sum, real part | Imaginary part |
| --- | --- | --- | --- |
| Cl | 16.74 | −0.117 | −0.298 |
| Nb | 40.43 | −0.097 | −0.499 |
| Ag | 46.53 | 0.429 | 2.318 |

Adding f times each sum gives |F| = 83.9 electrons. The line's strength is |F|² times the number of equivalent reflections, 2, times the Lorentz and polarisation factor (1 + cos²2θ)/(sin²θ·cos θ) = 632.1. Neutrons have the same form without the factor 1 + cos²2θ.

#### Lines

From 2θ = 3.1° to 70°, 340 distinct reflections reach 1% of the strongest for X-rays or for neutrons. These are the 150 strongest. Reflections that overlap are listed apart.

| h k l | d (Å) | 2θ (°) | Equivalents | X-ray F (electrons) | X-ray strength (strongest = 100) | Neutron F (fm) | Neutron strength (strongest = 100) |
| --- | --- | --- | --- | --- | --- | --- | --- |
| 0 0 1 | 13.7261 | 6.43 | 2 | 83.9 | 100.0 | 7.4 | 2.6 |
| 0 1 0 | 10.9077 | 8.10 | 2 | 79.5 | 56.5 | 6.9 | 1.4 |
| 0 1 −1 | 8.5450 | 10.34 | 2 | 52.8 | 15.2 | 7.5 | 1.0 |
| 0 1 1 | 8.5343 | 10.36 | 2 | 92.2 | 46.4 | 8.3 | 1.3 |
| 0 0 2 | 6.8630 | 12.89 | 2 | 49.5 | 8.6 | 8.4 | 0.9 |
| 1 1 0 | 6.1642 | 14.36 | 2 | 102.7 | 29.7 | 17.7 | 3.0 |
| 1 0 0 | 6.1266 | 14.45 | 2 | 105.9 | 31.1 | 21.0 | 4.2 |
| 0 1 −2 | 5.8123 | 15.23 | 2 | 172.4 | 74.2 | 46.2 | 18.3 |
| 0 1 2 | 5.8055 | 15.25 | 2 | 86.3 | 18.5 | 20.5 | 3.6 |
| 1 1 1 | 5.6174 | 15.76 | 2 | 137.6 | 44.0 | 43.4 | 15.1 |
| 1 0 −1 | 5.5987 | 15.82 | 2 | 132.2 | 40.4 | 40.3 | 12.9 |
| 1 0 1 | 5.5904 | 15.84 | 2 | 42.2 | 4.1 | 10.1 | 0.8 |
| 0 2 0 | 5.4539 | 16.24 | 2 | 60.6 | 8.0 | 15.1 | 1.7 |
| 0 2 −1 | 5.0707 | 17.48 | 2 | 75.5 | 10.7 | 8.7 | 0.5 |
| 0 2 1 | 5.0662 | 17.49 | 2 | 123.2 | 28.5 | 37.3 | 9.1 |
| 1 2 0 | 4.8335 | 18.34 | 2 | 94.5 | 15.2 | 23.2 | 3.2 |
| 1 −1 0 | 4.7795 | 18.55 | 2 | 89.5 | 13.3 | 17.0 | 1.7 |
| 1 1 2 | 4.5798 | 19.37 | 2 | 56.2 | 4.8 | 9.9 | 0.5 |
| 1 0 −2 | 4.5749 | 19.39 | 2 | 56.8 | 4.9 | 13.6 | 1.0 |
| 1 2 −1 | 4.5629 | 19.44 | 2 | 113.0 | 19.3 | 32.3 | 5.5 |
| 1 2 1 | 4.5552 | 19.47 | 2 | 128.1 | 24.7 | 17.5 | 1.6 |
| −1 1 1 | 4.5151 | 19.65 | 2 | 121.3 | 21.8 | 16.7 | 1.4 |
| 1 −1 1 | 4.5123 | 19.66 | 2 | 125.2 | 23.2 | 39.1 | 8.0 |
| 0 2 −2 | 4.2725 | 20.77 | 2 | 116.8 | 18.0 | 12.9 | 0.8 |
| 0 2 2 | 4.2672 | 20.80 | 2 | 124.8 | 20.5 | 21.1 | 2.1 |
| 0 1 −3 | 4.2212 | 21.03 | 2 | 89.4 | 10.3 | 13.0 | 0.8 |
| 0 1 3 | 4.2173 | 21.05 | 2 | 115.3 | 17.1 | 33.0 | 5.0 |
| 1 2 −2 | 3.9568 | 22.45 | 2 | 104.1 | 12.2 | 11.0 | 0.5 |
| 1 2 2 | 3.9468 | 22.51 | 2 | 113.1 | 14.3 | 15.7 | 1.0 |
| −1 1 2 | 3.9239 | 22.64 | 2 | 103.1 | 11.7 | 13.8 | 0.8 |
| 1 −1 2 | 3.9203 | 22.66 | 2 | 106.0 | 12.4 | 11.9 | 0.6 |
| 1 1 −3 | 3.6787 | 24.17 | 2 | 212.3 | 43.3 | 26.6 | 2.5 |
| 1 0 3 | 3.6624 | 24.28 | 2 | 215.6 | 44.3 | 30.0 | 3.1 |
| 1 3 0 | 3.6250 | 24.54 | 2 | 80.2 | 6.0 | 18.7 | 1.2 |
| 1 −2 0 | 3.5870 | 24.80 | 2 | 66.8 | 4.1 | 11.7 | 0.5 |
| 0 3 −1 | 3.5158 | 25.31 | 2 | 203.6 | 36.2 | 22.6 | 1.6 |
| 0 2 −3 | 3.5075 | 25.37 | 2 | 90.7 | 7.1 | 12.9 | 0.5 |
| 0 2 3 | 3.5030 | 25.41 | 2 | 64.8 | 3.6 | 12.4 | 0.5 |
| 1 3 1 | 3.5027 | 25.41 | 2 | 64.7 | 3.6 | 3.1 | 0.0 |
| −1 2 1 | 3.4708 | 25.65 | 2 | 73.5 | 4.6 | 5.9 | 0.1 |
| 0 1 4 | 3.2722 | 27.23 | 2 | 118.1 | 10.4 | 15.6 | 0.7 |
| 0 3 −2 | 3.2146 | 27.73 | 2 | 118.8 | 10.2 | 14.4 | 0.6 |
| 0 3 2 | 3.2112 | 27.76 | 2 | 68.5 | 3.4 | 15.9 | 0.7 |
| 2 1 0 | 3.2023 | 27.84 | 2 | 95.7 | 6.5 | 80.1 | 17.1 |
| 1 3 2 | 3.2021 | 27.84 | 2 | 104.1 | 7.7 | 68.0 | 12.3 |
| −1 2 2 | 3.1794 | 28.04 | 2 | 115.4 | 9.4 | 59.6 | 9.3 |
| 2 1 −1 | 3.1203 | 28.58 | 2 | 85.6 | 4.9 | 18.6 | 0.9 |
| 2 1 1 | 3.1169 | 28.62 | 2 | 78.1 | 4.1 | 14.0 | 0.5 |
| 2 0 0 | 3.0633 | 29.13 | 2 | 74.5 | 3.6 | 10.3 | 0.3 |
| 2 2 1 | 3.0055 | 29.70 | 2 | 104.6 | 6.8 | 30.8 | 2.2 |
| 1 1 −4 | 3.0017 | 29.74 | 2 | 134.4 | 11.2 | 22.9 | 1.2 |
| 1 0 −4 | 2.9964 | 29.79 | 2 | 108.1 | 7.2 | 20.3 | 1.0 |
| 1 1 4 | 2.9948 | 29.81 | 2 | 104.6 | 6.8 | 21.1 | 1.0 |
| 1 0 4 | 2.9914 | 29.84 | 2 | 120.9 | 9.0 | 14.5 | 0.5 |
| 2 0 −1 | 2.9910 | 29.85 | 2 | 84.7 | 4.4 | 13.0 | 0.4 |
| 0 2 −4 | 2.9061 | 30.74 | 2 | 166.6 | 16.0 | 209.8 | 97.0 |
| 0 2 4 | 2.9028 | 30.78 | 2 | 112.9 | 7.3 | 45.2 | 4.5 |
| 1 3 −3 | 2.8447 | 31.42 | 2 | 84.9 | 4.0 | 8.0 | 0.1 |
| −1 2 3 | 2.8234 | 31.67 | 2 | 81.6 | 3.6 | 27.1 | 1.5 |
| 1 −2 3 | 2.8225 | 31.68 | 2 | 82.8 | 3.7 | 4.4 | 0.0 |
| 1 4 0 | 2.8149 | 31.76 | 2 | 156.8 | 13.2 | 178.0 | 65.7 |
| 2 2 −2 | 2.8144 | 31.77 | 2 | 362.4 | 70.6 | 210.2 | 91.6 |
| 2 0 2 | 2.7952 | 31.99 | 2 | 146.4 | 11.4 | 171.0 | 59.8 |
| 1 2 4 | 2.7945 | 32.00 | 2 | 345.3 | 63.1 | 210.4 | 90.5 |
| 1 −3 0 | 2.7899 | 32.06 | 2 | 373.3 | 73.5 | 221.5 | 100.0 |
| −1 1 4 | 2.7888 | 32.07 | 2 | 175.8 | 16.3 | 186.9 | 71.1 |
| 0 0 5 | 2.7452 | 32.59 | 2 | 84.1 | 3.6 | 5.5 | 0.1 |
| 0 4 0 | 2.7269 | 32.82 | 2 | 120.3 | 7.3 | 44.6 | 3.9 |
| 2 3 −1 | 2.7217 | 32.88 | 2 | 112.9 | 6.4 | 42.2 | 3.5 |
| 2 −1 1 | 2.6937 | 33.23 | 2 | 100.2 | 4.9 | 36.3 | 2.5 |
| 0 1 5 | 2.6614 | 33.65 | 2 | 97.1 | 4.5 | 24.3 | 1.1 |
| 2 3 −2 | 2.5753 | 34.81 | 2 | 129.5 | 7.4 | 33.3 | 1.9 |
| 2 3 2 | 2.5704 | 34.88 | 2 | 93.3 | 3.8 | 13.5 | 0.3 |
| 2 2 −3 | 2.5594 | 35.03 | 2 | 83.1 | 3.0 | 19.5 | 0.7 |
| −2 1 2 | 2.5523 | 35.13 | 2 | 101.8 | 4.5 | 19.2 | 0.6 |
| 2 −1 2 | 2.5498 | 35.17 | 2 | 106.6 | 4.9 | 22.4 | 0.9 |
| 0 4 −2 | 2.5353 | 35.38 | 2 | 84.5 | 3.0 | 15.0 | 0.4 |
| 1 1 5 | 2.5052 | 35.81 | 2 | 92.4 | 3.5 | 20.4 | 0.7 |
| 0 2 5 | 2.4508 | 36.64 | 2 | 203.1 | 16.3 | 55.7 | 4.9 |
| 1 2 5 | 2.3843 | 37.70 | 2 | 114.3 | 4.8 | 44.4 | 3.0 |
| 2 4 −1 | 2.3812 | 37.75 | 2 | 222.9 | 18.3 | 61.1 | 5.6 |
| 2 −2 1 | 2.3540 | 38.20 | 2 | 240.5 | 20.8 | 77.1 | 8.8 |
| 0 4 3 | 2.3411 | 38.42 | 2 | 142.2 | 7.2 | 34.6 | 1.7 |
| 2 2 4 | 2.2899 | 39.31 | 2 | 158.7 | 8.5 | 56.9 | 4.5 |
| 2 0 −4 | 2.2875 | 39.36 | 2 | 136.9 | 6.3 | 41.1 | 2.4 |
| 2 4 −2 | 2.2815 | 39.47 | 2 | 132.5 | 5.9 | 43.5 | 2.6 |
| 1 −4 0 | 2.2586 | 39.88 | 2 | 124.0 | 5.0 | 36.8 | 1.9 |
| 2 −2 2 | 2.2562 | 39.93 | 2 | 119.0 | 4.6 | 33.8 | 1.6 |
| 1 −2 5 | 2.1797 | 41.39 | 2 | 100.4 | 3.0 | 17.7 | 0.4 |
| 1 5 −2 | 2.1613 | 41.76 | 2 | 228.1 | 15.3 | 110.2 | 15.3 |
| 2 3 −4 | 2.1608 | 41.77 | 2 | 308.3 | 28.0 | 176.3 | 39.1 |
| 0 5 −1 | 2.1549 | 41.89 | 2 | 105.8 | 3.3 | 44.4 | 2.5 |
| 0 5 1 | 2.1541 | 41.91 | 2 | 114.0 | 3.8 | 38.4 | 1.8 |
| 1 −4 2 | 2.1456 | 42.08 | 2 | 281.2 | 22.9 | 154.7 | 29.7 |
| 1 0 −6 | 2.1445 | 42.10 | 2 | 210.3 | 12.8 | 99.9 | 12.4 |
| 2 −1 4 | 2.1434 | 42.12 | 2 | 251.1 | 18.2 | 124.5 | 19.2 |
| 1 1 6 | 2.1428 | 42.14 | 2 | 275.8 | 22.0 | 157.1 | 30.6 |
| 0 4 4 | 2.1336 | 42.33 | 2 | 130.2 | 4.8 | 39.9 | 2.0 |
| 0 2 6 | 2.1086 | 42.85 | 2 | 125.3 | 4.4 | 34.2 | 1.4 |
| 2 1 −5 | 2.0867 | 43.33 | 2 | 124.7 | 4.2 | 50.5 | 3.0 |
| 2 1 5 | 2.0817 | 43.44 | 2 | 138.7 | 5.2 | 60.8 | 4.3 |
| −2 3 1 | 2.0419 | 44.33 | 2 | 100.4 | 2.6 | 55.2 | 3.4 |
| 3 3 −1 | 2.0329 | 44.53 | 2 | 113.9 | 3.3 | 58.7 | 3.9 |
| 3 3 1 | 2.0313 | 44.57 | 2 | 125.1 | 4.0 | 41.4 | 1.9 |
| 2 3 5 | 1.9490 | 46.56 | 2 | 196.9 | 9.0 | 75.1 | 5.9 |
| 3 2 −3 | 1.9307 | 47.03 | 2 | 222.7 | 11.2 | 84.6 | 7.3 |
| 0 1 −7 | 1.9304 | 47.04 | 2 | 120.3 | 3.3 | 25.4 | 0.7 |
| 3 1 3 | 1.9236 | 47.21 | 2 | 121.4 | 3.3 | 14.5 | 0.2 |
| 2 5 −3 | 1.9013 | 47.80 | 2 | 123.3 | 3.3 | 54.3 | 2.9 |
| 1 5 4 | 1.8947 | 47.98 | 2 | 135.0 | 3.9 | 46.9 | 2.2 |
| −2 3 3 | 1.8824 | 48.31 | 2 | 124.9 | 3.3 | 39.0 | 1.5 |
| 1 6 1 | 1.8821 | 48.32 | 2 | 123.8 | 3.3 | 10.1 | 0.1 |
| 2 −3 3 | 1.8815 | 48.34 | 2 | 137.3 | 4.0 | 63.9 | 4.0 |
| −1 5 1 | 1.8707 | 48.63 | 2 | 183.3 | 7.0 | 63.9 | 3.9 |
| 3 4 2 | 1.8532 | 49.12 | 2 | 377.9 | 29.2 | 214.0 | 43.5 |
| −3 1 2 | 1.8401 | 49.50 | 2 | 385.9 | 29.9 | 221.7 | 46.1 |
| 0 5 4 | 1.8399 | 49.50 | 2 | 350.2 | 24.6 | 208.0 | 40.6 |
| 2 −4 1 | 1.7783 | 51.34 | 2 | 117.2 | 2.5 | 60.6 | 3.2 |
| 1 3 −7 | 1.7265 | 53.00 | 2 | 145.6 | 3.6 | 38.9 | 1.3 |
| 1 −2 7 | 1.7203 | 53.20 | 2 | 143.8 | 3.5 | 36.7 | 1.1 |
| 0 5 −5 | 1.7090 | 53.58 | 2 | 164.1 | 4.5 | 54.2 | 2.4 |
| 1 6 −4 | 1.6640 | 55.15 | 2 | 279.4 | 12.3 | 207.8 | 33.9 |
| 2 4 −6 | 1.6636 | 55.16 | 2 | 36.8 | 0.2 | 111.1 | 9.7 |
| 1 −5 4 | 1.6548 | 55.48 | 2 | 45.6 | 0.3 | 120.9 | 11.4 |
| 1 1 −8 | 1.6541 | 55.51 | 2 | 275.8 | 11.8 | 211.0 | 34.6 |
| 2 −2 6 | 1.6517 | 55.60 | 2 | 279.1 | 12.0 | 203.2 | 32.0 |
| 1 0 8 | 1.6513 | 55.61 | 2 | 51.3 | 0.4 | 117.0 | 10.6 |
| 3 6 −2 | 1.5695 | 58.79 | 2 | 54.4 | 0.4 | 132.1 | 12.4 |
| 0 7 0 | 1.5582 | 59.25 | 2 | 67.2 | 0.6 | 135.8 | 13.0 |
| 3 1 −6 | 1.5577 | 59.27 | 2 | 61.1 | 0.5 | 136.7 | 13.1 |
| 3 2 6 | 1.5558 | 59.36 | 2 | 53.7 | 0.4 | 129.2 | 11.7 |
| −1 5 5 | 1.5555 | 59.37 | 2 | 83.5 | 0.9 | 67.9 | 3.2 |
| 3 −3 2 | 1.5516 | 59.53 | 2 | 48.9 | 0.3 | 133.9 | 12.5 |
| 0 3 8 | 1.5509 | 59.56 | 2 | 77.7 | 0.8 | 135.9 | 12.9 |
| 2 7 2 | 1.5470 | 59.73 | 2 | 175.9 | 4.1 | 137.8 | 13.2 |
| 4 3 −2 | 1.5469 | 59.73 | 2 | 55.7 | 0.4 | 123.8 | 10.6 |
| 4 1 2 | 1.5405 | 60.01 | 2 | 213.2 | 5.9 | 159.7 | 17.6 |
| 2 5 6 | 1.5402 | 60.02 | 2 | 83.9 | 0.9 | 115.8 | 9.2 |
| −2 5 2 | 1.5336 | 60.30 | 2 | 60.4 | 0.5 | 113.0 | 8.7 |
| −2 3 6 | 1.5332 | 60.32 | 2 | 165.2 | 3.5 | 134.9 | 12.4 |
| 4 0 −1 | 1.5225 | 60.79 | 2 | 133.2 | 2.2 | 92.2 | 5.8 |
| 4 3 3 | 1.4980 | 61.89 | 2 | 109.1 | 1.4 | 72.6 | 3.5 |
| −3 2 5 | 1.4778 | 62.83 | 2 | 102.6 | 1.2 | 71.2 | 3.3 |
| 0 4 −8 | 1.4531 | 64.03 | 2 | 239.8 | 6.5 | 203.2 | 25.9 |
| 2 8 0 | 1.4074 | 66.36 | 2 | 148.5 | 2.3 | 102.1 | 6.2 |
| 4 0 4 | 1.3976 | 66.89 | 2 | 165.6 | 2.8 | 97.0 | 5.5 |
| 2 −6 0 | 1.3950 | 67.04 | 2 | 132.8 | 1.8 | 78.5 | 3.6 |
| −2 2 8 | 1.3944 | 67.07 | 2 | 156.8 | 2.5 | 117.4 | 8.1 |
| −4 1 3 | 1.3910 | 67.25 | 2 | 100.7 | 1.0 | 72.2 | 3.0 |
| 3 −1 7 | 1.3668 | 68.61 | 2 | 151.4 | 2.2 | 73.8 | 3.1 |

### Limits

As a test, six supercells were drawn from the harmonic phonons' own distribution of displacements, with zero-point motion. This is the rms force that the harmonic constants miss in them, as a share of the whole, at the first of 100, 300 and 600 K where it passes 40%. The test's supercell is smaller than the phonons', and has harmonic constants of its own. A large share need not shift an element's mean frequency much.

| T (K) | All atoms of S4 | Cl | Nb | Ag |
| --- | --- | --- | --- | --- |
| 300 | 36% | 37% | 29% | 67% |
| 600 | 57% | 58% | 39% | 87% |

Texture, absorption, anomalous scattering and diffuse scattering are left out. With the force constants interpolated between the supercell's own wave vectors, S4 has imaginary modes down to 0.21i THz, which are left out of any sum that meets them. At q = (1/8, 1/16, −1/16) in the conventional cell's reciprocal axes, interpolation gives 0.21i THz, and a supercell that holds that wave vector gives 0.23 THz. So that mode is an artefact of the interpolation. In S4 57% of the rms force at 600 K isn't harmonic, so its values at that temperature and above are rough. For Ag in S4 67% of the rms force isn't harmonic at 300 K, so that element's motion is rough from there. No separate long-range electric term is added to the phonons, so the splitting of longitudinal from transverse optical modes is missing at Γ and rough near it.

## Local structure and the atoms' vibrations of polymorph S4

The phonons here are calculated in the learned interatomic potential that was used for the structure search.

Total scattering and X-ray absorption fine structure see distances between atoms, blurred by vibration. Neighbours tend to move together, so the blur is less than their separate motions would give. For two atoms joined by the unit vector d, the mean square relative displacement is σ² = d·U₁·d + d·U₂·d − 2⟨(d·u₁)(d·u₂)⟩, where U is an atom's own mean square displacement and the last term is summed over all the phonons with their phases.

### Polymorph S4

The phonons are the learned potential's, from a supercell of 1728 atoms and a mesh of 12×6×6 wave vectors. Distances are those of its static structure, with no thermal expansion.

#### Near contacts

Each row is a set of contacts that symmetry makes equal, in the first shell of its two elements. Two elements are listed if their shortest distance is within 1.25 times the larger of their nearest-neighbour distances. A shell ends at the widest gap in their distances that begins within 1.35 times the shortest. σ² is in Å². The last column is the share of the two atoms' separate motion at 300 K that their moving together removes.

| Pair | Length (Å) | In the primitive cell | σ² at 20 K | σ² at 100 K | σ² at 200 K | σ² at 300 K | σ² at 450 K | σ² at 600 K | Correlation |
| --- | --- | --- | --- | --- | --- | --- | --- | --- | --- |
| Nb–Cl | 2.241 | 1 | 0.0016 | 0.0016 | 0.0018 | 0.0021 | 0.0028 | 0.0035 | 95% |
| Nb–Cl | 2.243 | 1 | 0.0016 | 0.0016 | 0.0018 | 0.0021 | 0.0028 | 0.0035 | 96% |
| Nb–Cl | 2.244 | 1 | 0.0016 | 0.0016 | 0.0018 | 0.0021 | 0.0028 | 0.0035 | 96% |
| Nb–Cl | 2.256 | 1 | 0.0016 | 0.0016 | 0.0018 | 0.0022 | 0.0029 | 0.0037 | 96% |
| Nb–Cl | 2.264 | 1 | 0.0017 | 0.0017 | 0.0019 | 0.0023 | 0.0030 | 0.0038 | 95% |
| Nb–Cl | 2.266 | 1 | 0.0017 | 0.0017 | 0.0019 | 0.0023 | 0.0030 | 0.0038 | 95% |
| Nb–Cl | 2.269 | 1 | 0.0017 | 0.0017 | 0.0019 | 0.0023 | 0.0030 | 0.0038 | 95% |
| Nb–Cl | 2.275 | 1 | 0.0017 | 0.0017 | 0.0019 | 0.0024 | 0.0032 | 0.0040 | 95% |
| Nb–Cl | 2.280 | 1 | 0.0017 | 0.0017 | 0.0019 | 0.0024 | 0.0031 | 0.0040 | 95% |
| Nb–Cl | 2.289 | 1 | 0.0017 | 0.0018 | 0.0020 | 0.0024 | 0.0033 | 0.0042 | 95% |
| Nb–Cl | 2.292 | 1 | 0.0017 | 0.0017 | 0.0020 | 0.0024 | 0.0032 | 0.0041 | 96% |
| Nb–Cl | 2.295 | 1 | 0.0017 | 0.0017 | 0.0020 | 0.0024 | 0.0032 | 0.0041 | 95% |
| Nb–Cl | 2.296 | 1 | 0.0017 | 0.0018 | 0.0020 | 0.0024 | 0.0033 | 0.0041 | 95% |
| Nb–Cl | 2.298 | 1 | 0.0018 | 0.0019 | 0.0023 | 0.0028 | 0.0038 | 0.0049 | 94% |
| Nb–Cl | 2.300 | 1 | 0.0017 | 0.0018 | 0.0020 | 0.0025 | 0.0033 | 0.0042 | 95% |
| Nb–Cl | 2.307 | 1 | 0.0018 | 0.0018 | 0.0021 | 0.0026 | 0.0035 | 0.0045 | 95% |
| Nb–Cl | 2.327 | 1 | 0.0019 | 0.0021 | 0.0026 | 0.0033 | 0.0045 | 0.0058 | 92% |
| Nb–Cl | 2.340 | 1 | 0.0020 | 0.0021 | 0.0026 | 0.0034 | 0.0047 | 0.0060 | 93% |
| Nb–Cl | 2.367 | 1 | 0.0021 | 0.0023 | 0.0029 | 0.0037 | 0.0052 | 0.0067 | 91% |
| Nb–Cl | 2.390 | 1 | 0.0022 | 0.0023 | 0.0029 | 0.0038 | 0.0052 | 0.0068 | 92% |
| Nb–Cl | 2.405 | 1 | 0.0022 | 0.0024 | 0.0031 | 0.0041 | 0.0058 | 0.0075 | 91% |
| Nb–Cl | 2.422 | 1 | 0.0023 | 0.0025 | 0.0032 | 0.0042 | 0.0059 | 0.0077 | 92% |
| Nb–Cl | 2.476 | 1 | 0.0026 | 0.0032 | 0.0046 | 0.0063 | 0.0090 | 0.0118 | 87% |
| Nb–Cl | 2.500 | 1 | 0.0027 | 0.0033 | 0.0048 | 0.0066 | 0.0095 | 0.0124 | 86% |
| Nb–Cl | 2.506 | 1 | 0.0027 | 0.0033 | 0.0047 | 0.0065 | 0.0093 | 0.0122 | 86% |
| Nb–Cl | 2.531 | 1 | 0.0028 | 0.0034 | 0.0049 | 0.0067 | 0.0096 | 0.0126 | 86% |
| Nb–Cl | 2.546 | 1 | 0.0031 | 0.0038 | 0.0057 | 0.0080 | 0.0115 | 0.0152 | 83% |
| Nb–Cl | 2.557 | 1 | 0.0031 | 0.0039 | 0.0058 | 0.0081 | 0.0118 | 0.0155 | 81% |
| Nb–Cl | 2.587 | 1 | 0.0031 | 0.0039 | 0.0058 | 0.0081 | 0.0118 | 0.0155 | 83% |
| Nb–Cl | 2.612 | 1 | 0.0032 | 0.0042 | 0.0064 | 0.0090 | 0.0130 | 0.0172 | 81% |
| Ag–Cl | 2.533 | 1 | 0.0033 | 0.0043 | 0.0067 | 0.0095 | 0.0138 | 0.0182 | 86% |
| Ag–Cl | 2.546 | 1 | 0.0035 | 0.0048 | 0.0076 | 0.0108 | 0.0158 | 0.0209 | 82% |
| Ag–Cl | 2.551 | 1 | 0.0035 | 0.0053 | 0.0088 | 0.0126 | 0.0185 | 0.0245 | 85% |
| Ag–Cl | 2.554 | 1 | 0.0036 | 0.0048 | 0.0077 | 0.0110 | 0.0160 | 0.0212 | 84% |
| Ag–Cl | 2.588 | 1 | 0.0038 | 0.0055 | 0.0091 | 0.0130 | 0.0191 | 0.0252 | 83% |
| Ag–Cl | 2.592 | 1 | 0.0038 | 0.0054 | 0.0088 | 0.0126 | 0.0185 | 0.0245 | 80% |
| Ag–Cl | 2.594 | 1 | 0.0038 | 0.0055 | 0.0091 | 0.0130 | 0.0191 | 0.0253 | 84% |
| Ag–Cl | 2.626 | 1 | 0.0044 | 0.0070 | 0.0119 | 0.0173 | 0.0255 | 0.0338 | 78% |
| Ag–Cl | 2.699 | 1 | 0.0051 | 0.0095 | 0.0171 | 0.0250 | 0.0371 | 0.0493 | 74% |
| Ag–Cl | 2.766 | 1 | 0.0056 | 0.0123 | 0.0227 | 0.0334 | 0.0497 | 0.0661 | 51% |
| Ag–Cl | 2.886 | 1 | 0.0074 | 0.0174 | 0.0327 | 0.0485 | 0.0723 | 0.0963 | 50% |
| Ag–Cl | 2.886 | 1 | 0.0072 | 0.0167 | 0.0312 | 0.0462 | 0.0690 | 0.0917 | 55% |
| Ag–Cl | 2.896 | 1 | 0.0075 | 0.0201 | 0.0382 | 0.0567 | 0.0847 | 0.1127 | 44% |
| Ag–Cl | 2.913 | 1 | 0.0083 | 0.0206 | 0.0391 | 0.0580 | 0.0866 | 0.1152 | 41% |
| Ag–Cl | 2.975 | 1 | 0.0089 | 0.0229 | 0.0437 | 0.0650 | 0.0971 | 0.1292 | 36% |
| Ag–Cl | 3.031 | 1 | 0.0091 | 0.0247 | 0.0472 | 0.0702 | 0.1049 | 0.1397 | 23% |
| Ag–Cl | 3.042 | 1 | 0.0083 | 0.0246 | 0.0474 | 0.0704 | 0.1053 | 0.1401 | 21% |
| Ag–Cl | 3.209 | 1 | 0.0083 | 0.0203 | 0.0385 | 0.0572 | 0.0854 | 0.1136 | 39% |

Where a shell is narrow, a measurement sees its thermal σ² and the static variance of its lengths added together. By kind, and split at any gap of over 0.2 Å, these are:

| Pair | Contacts in the primitive cell | Mean length (Å) | Static variance (Å²) | Thermal σ² at 20 K (Å²) | At 300 K | Range of lengths (Å) | Range of σ² at 300 K |
| --- | --- | --- | --- | --- | --- | --- | --- |
| Nb–Cl | 30 | 2.366 | 0.0133 | 0.0021 | 0.0040 | 2.241 to 2.612 | 0.0021 to 0.0090 |
| Ag–Cl | 18 | 2.772 | 0.0424 | 0.0059 | 0.0350 | 2.533 to 3.209 | 0.0095 to 0.0704 |

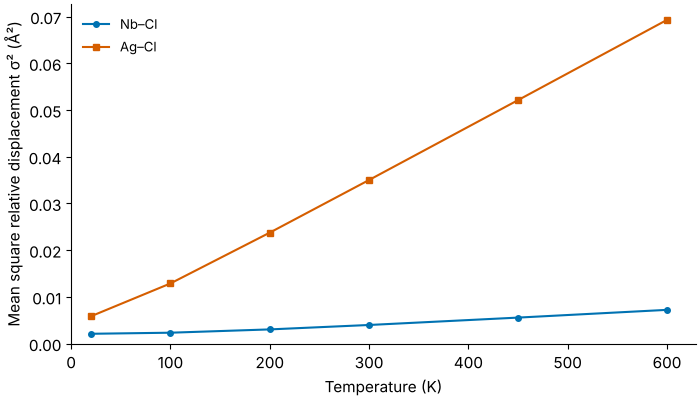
The mean σ² of each kind of near contact in S4. A stiff bond has a small value that rises slowly.

#### Pair distribution

Every pair within 13.5 Å adds a Gaussian of variance σ² at its distance. With ρᵢⱼ(r) the pairs of two elements per Å and per atom, each counted from both of its atoms, ρ the atoms per Å³ and w an element's weight, G(r) = Σ wᵢ·wⱼ·ρᵢⱼ(r)/(⟨w⟩²·r) − 4πr·ρ. Here ρ = 1/25.121. For X-rays w is taken as the atomic number, and for neutrons it is the natural element's scattering length in pymatgen's table. At 300 K, in 1/Å²:

| r (Å) | X-rays | neutrons |
| --- | --- | --- |
| 1.20 | −0.60 | −0.60 |
| 1.30 | −0.65 | −0.65 |
| 1.40 | −0.70 | −0.70 |
| 1.50 | −0.75 | −0.75 |
| 1.60 | −0.80 | −0.80 |
| 1.70 | −0.85 | −0.85 |
| 1.80 | −0.90 | −0.90 |
| 1.90 | −0.95 | −0.95 |
| 2.00 | −1.00 | −1.00 |
| 2.10 | −1.04 | −1.04 |
| 2.20 | 0.44 | −0.12 |
| 2.30 | 3.07 | 1.51 |
| 2.40 | 0.76 | −0.02 |
| 2.50 | 0.84 | −0.08 |
| 2.60 | 0.58 | −0.30 |
| 2.70 | −0.30 | −0.82 |
| 2.80 | −0.81 | −1.12 |
| 2.90 | −0.98 | −1.20 |
| 3.00 | −1.00 | −1.09 |
| 3.10 | −0.74 | −0.37 |
| 3.20 | 0.01 | 1.33 |
| 3.30 | 0.74 | 2.95 |
| 3.40 | 0.76 | 3.00 |
| 3.50 | 0.36 | 2.04 |
| 3.60 | 0.13 | 1.31 |
| 3.70 | 0.12 | 0.90 |
| 3.80 | 0.21 | 0.54 |
| 3.90 | 0.31 | 0.14 |
| 4.00 | 0.14 | −0.30 |
| 4.10 | −0.18 | −0.68 |
| 4.20 | −0.24 | −0.90 |
| 4.30 | −0.14 | −0.99 |
| 4.40 | −0.07 | −1.01 |
| 4.50 | −0.07 | −0.88 |
| 4.60 | −0.03 | −0.54 |
| 4.70 | −0.06 | −0.33 |
| 4.80 | −0.22 | −0.41 |
| 4.90 | −0.43 | −0.65 |
| 5.00 | −0.60 | −0.80 |
| 5.10 | −0.70 | −0.85 |
| 5.20 | −0.73 | −0.86 |
| 5.30 | −0.62 | −0.82 |
| 5.40 | −0.34 | −0.66 |
| 5.50 | 0.06 | −0.38 |
| 5.60 | 0.41 | −0.06 |
| 5.70 | 0.58 | 0.23 |
| 5.80 | 0.60 | 0.44 |
| 5.90 | 0.58 | 0.64 |
| 6.00 | 0.59 | 0.85 |
| 6.10 | 0.61 | 1.04 |
| 6.20 | 0.59 | 1.17 |
| 6.30 | 0.46 | 1.21 |
| 6.40 | 0.28 | 1.21 |
| 6.50 | 0.14 | 1.20 |
| 6.60 | 0.09 | 1.19 |
| 6.70 | 0.09 | 1.09 |
| 6.80 | 0.07 | 0.83 |
| 6.90 | 0.02 | 0.44 |
| 7.00 | −0.02 | −0.02 |
| 7.10 | −0.01 | −0.43 |
| 7.20 | 0.03 | −0.75 |
| 7.30 | 0.03 | −0.99 |
| 7.40 | −0.06 | −1.15 |
| 7.50 | −0.22 | −1.24 |
| 7.60 | −0.42 | −1.27 |
| 7.70 | −0.60 | −1.23 |
| 7.80 | −0.70 | −1.14 |
| 7.90 | −0.67 | −0.98 |
| 8.00 | −0.52 | −0.74 |

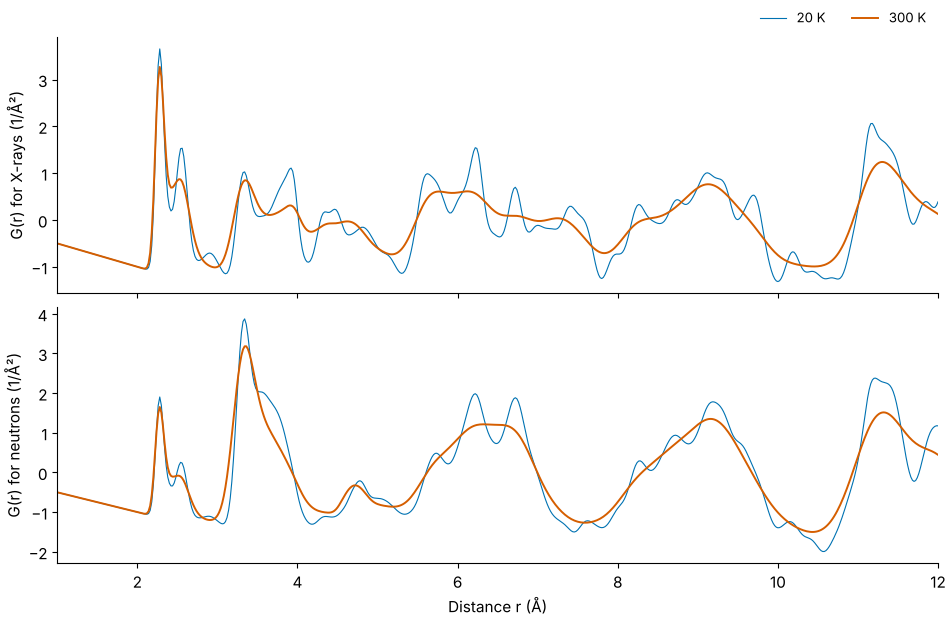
The reduced pair distribution function of S4 at 20 and 300 K, weighted for X-rays and for neutrons. The peaks' widths come from harmonic vibration alone, with no instrument's blur.

#### Kinetic energies and isotopes

An atom's kinetic energy K is half of its share of every mode's energy, and its mean force constant is its mass times its mean square angular frequency. K exceeds the classical 3kT/2 by an amount that, when hot, goes as the force constant over the mass, so among one element's sites the stiffest draws the heavy isotopes most. Modes too soft to count elsewhere are given their classical energy here. For a nominal isotope one unit heavier than the element's mean mass m, whether or not it has one, ln β = (K/kT − 3/2)/(m + 1), to first order in the mass. For the first site below at 300 K that is (41.973/25.852 − 1.5)/(35.45 + 1) = 3.39×10⁻³. Between two phases at equilibrium the difference of their 1000 ln β is the vibrational part of the fractionation, per thousand. In the heaviest elements the nucleus's size matters more.

| Element | Atoms | Nearest neighbour (Å) | K at 20 K (meV) | K at 300 K | K at 600 K | Force constant (N/m) | 1000 ln β at 300 K | At 600 K |
| --- | --- | --- | --- | --- | --- | --- | --- | --- |
| Cl | 1 | 2.340 | 16.763 | 41.973 | 79.196 | 93 | 3.39 | 0.87 |
| Cl | 1 | 2.243 | 17.185 | 42.599 | 79.543 | 113 | 4.05 | 1.05 |
| Cl | 1 | 2.307 | 16.361 | 42.032 | 79.233 | 95 | 3.45 | 0.89 |
| Cl | 1 | 2.506 | 16.590 | 41.571 | 78.976 | 80 | 2.96 | 0.75 |
| Cl | 1 | 2.289 | 16.724 | 42.219 | 79.333 | 101 | 3.65 | 0.94 |
| Cl | 1 | 2.390 | 17.048 | 41.867 | 79.134 | 89 | 3.28 | 0.84 |
| Cl | 1 | 2.298 | 17.433 | 42.316 | 79.380 | 104 | 3.75 | 0.97 |
| Cl | 1 | 2.295 | 16.960 | 42.240 | 79.343 | 102 | 3.67 | 0.95 |
| Cl | 1 | 2.422 | 17.118 | 41.811 | 79.102 | 87 | 3.22 | 0.82 |
| Cl | 1 | 2.557 | 16.417 | 41.401 | 78.887 | 75 | 2.78 | 0.71 |
| Cl | 1 | 2.476 | 16.921 | 41.723 | 79.056 | 85 | 3.13 | 0.80 |
| Cl | 1 | 2.266 | 17.067 | 42.413 | 79.440 | 107 | 3.86 | 1.00 |
| Cl | 1 | 2.256 | 17.233 | 42.546 | 79.512 | 111 | 4.00 | 1.04 |
| Cl | 1 | 2.244 | 17.202 | 42.597 | 79.543 | 113 | 4.05 | 1.05 |
| Cl | 1 | 2.405 | 17.582 | 41.988 | 79.194 | 93 | 3.41 | 0.87 |
| Cl | 1 | 2.546 | 16.176 | 41.338 | 78.854 | 73 | 2.72 | 0.69 |
| Cl | 1 | 2.280 | 16.873 | 42.306 | 79.381 | 104 | 3.74 | 0.97 |
| Cl | 1 | 2.264 | 17.094 | 42.416 | 79.441 | 107 | 3.86 | 1.00 |
| Cl | 1 | 2.275 | 16.601 | 42.271 | 79.364 | 103 | 3.71 | 0.96 |
| Cl | 1 | 2.241 | 17.569 | 42.706 | 79.600 | 117 | 4.17 | 1.08 |
| Cl | 1 | 2.300 | 16.749 | 42.186 | 79.315 | 100 | 3.62 | 0.93 |
| Cl | 1 | 2.296 | 17.019 | 42.239 | 79.342 | 101 | 3.67 | 0.95 |
| Cl | 1 | 2.292 | 17.045 | 42.280 | 79.364 | 103 | 3.72 | 0.96 |
| Cl | 1 | 2.500 | 18.401 | 42.048 | 79.220 | 94 | 3.47 | 0.88 |
| Cl | 1 | 2.367 | 17.176 | 41.938 | 79.172 | 92 | 3.35 | 0.86 |
| Cl | 1 | 2.327 | 16.410 | 41.899 | 79.159 | 91 | 3.31 | 0.85 |
| Cl | 1 | 2.269 | 17.049 | 42.406 | 79.435 | 107 | 3.85 | 1.00 |
| Cl | 1 | 2.531 | 18.578 | 42.087 | 79.239 | 95 | 3.51 | 0.89 |
| Nb | 1 | 2.241 | 18.409 | 42.919 | 79.702 | 320 | 1.71 | 0.44 |
| Nb | 1 | 2.243 | 18.781 | 43.170 | 79.837 | 340 | 1.81 | 0.47 |
| Nb | 1 | 2.244 | 18.989 | 43.318 | 79.918 | 353 | 1.87 | 0.49 |
| Nb | 1 | 2.264 | 18.433 | 42.914 | 79.698 | 319 | 1.70 | 0.44 |
| Nb | 1 | 2.266 | 18.434 | 42.950 | 79.716 | 322 | 1.72 | 0.44 |
| Ag | 1 | 2.546 | 6.639 | 39.325 | 77.832 | 47 | 0.19 | 0.05 |
| Ag | 1 | 2.533 | 6.438 | 39.279 | 77.808 | 43 | 0.18 | 0.04 |
| Ag | 1 | 2.588 | 6.392 | 39.243 | 77.790 | 40 | 0.17 | 0.04 |

### Limits

As a test, six supercells were drawn from the harmonic phonons' own distribution of displacements, with zero-point motion. This is the rms force that the harmonic constants miss in them, as a share of the whole, at the first of 100, 300 and 600 K where it passes 40%. The test's supercell is smaller than the phonons', and has harmonic constants of its own. A large share need not shift an element's mean frequency much.

| T (K) | All atoms of S4 | Cl | Nb | Ag |
| --- | --- | --- | --- | --- |
| 300 | 36% | 37% | 29% | 67% |
| 600 | 57% | 58% | 39% | 87% |

The motion is harmonic, so the peaks are symmetric. These values have no error bar of their own. With the force constants interpolated between the supercell's own wave vectors, S4 has imaginary modes down to 0.21i THz, which are left out of any sum that meets them. At q = (1/8, 1/16, −1/16) in the conventional cell's reciprocal axes, interpolation gives 0.21i THz, and a supercell that holds that wave vector gives 0.23 THz. So that mode is an artefact of the interpolation. In S4 57% of the rms force at 600 K isn't harmonic, so its values at that temperature and above are rough. For Ag in S4 67% of the rms force isn't harmonic at 300 K, so that element's motion is rough from there. No separate long-range electric term is added to the phonons, so the splitting of longitudinal from transverse optical modes is missing at Γ and rough near it.

## Optical properties of Nb5Ag3Cl28 in polymorph S4

It is one ordered structure, in space group P1.

#### Set-up

The cell has 36 atoms, and these vectors in Å, which fix the axes x, y and z and all fractional coordinates: a₁ = (6.3024, -0.0293, 0.0008); a₂ = (-3.1656, 10.7342, 0.0195); a₃ = (-0.0706, -0.0345, 13.5538). The ground state is that of r²SCAN+rVV10 in VASP, at 600 eV on a 3×2×2 mesh, with 318 valence electrons.

```
       N       E                     dE             d eps       ncg     rms          rms(c)
DAV:   1    -0.397417457382E+03   -0.39742E+03   -0.11269E+01  4168   0.173E+01    0.377E+01
DAV:   2    -0.397248858351E+03    0.16860E+00   -0.10148E+00  4624   0.678E+00    0.206E+01
DAV:   3    -0.397300840783E+03   -0.51982E-01   -0.40974E-01  4648   0.399E+00    0.802E+00
DAV:   4    -0.397201580201E+03    0.99261E-01   -0.14312E-01  4328   0.233E+00    0.363E+00
DAV:   5    -0.397204951194E+03   -0.33710E-02   -0.32918E-02  4344   0.878E-01    0.200E+00
DAV:   6    -0.397205551557E+03   -0.60036E-03   -0.59943E-03  4608   0.313E-01    0.123E+00
DAV:   7    -0.397205751901E+03   -0.20034E-03   -0.12120E-03  4376   0.184E-01    0.110E+00
DAV:   8    -0.397205561798E+03    0.19010E-03   -0.49823E-04  4496   0.105E-01    0.254E-01
DAV:   9    -0.397205537956E+03    0.23843E-04   -0.13191E-04  3832   0.375E-02    0.123E-01
DAV:  10    -0.397205520499E+03    0.17457E-04   -0.60120E-05  3600   0.288E-02    0.464E-02
DAV:  11    -0.397205520545E+03   -0.46348E-07   -0.19214E-05  2000   0.205E-02
   1 F= -.39720552E+03 E0= -.39720552E+03  d E =-.554615E-77
```

Its density was then held while many empty bands were found on other meshes. ε₂ is the sum of the squared dipoles of all the vertical transitions at each energy, integrated by tetrahedra, and ε₁ follows from it by the Kramers–Kronig relation. This treats electrons and holes as independent, so it has no excitons, no local fields and no transitions that need a phonon. These are the optical run's main settings.

```
ENCUT = 600
NBANDS = 417
ISMEAR = -5
SIGMA = 0.03
METAGGA = R2SCAN
LUSE_VDW = True
BPARAM = 11.95
CPARAM = 0.0093
ICHARG = 11
LOPTICS = True
OMEGAMAX = 120
NEDOS = 12001
CSHIFT = 1e-06
```

#### Convergence

On the 3×2×2 mesh VASP's real part begins with the static tensor:

```
  frequency dependent      REAL DIELECTRIC FUNCTION (independent particle, no local field effects) density-density
     E(ev)        X           Y           Z          XY          YZ          ZX
    0.000000    5.354691    5.060554    5.310190    0.090400    0.074357    0.072020
```

On the 4×3×2 mesh VASP's real part begins with the static tensor:

```
  frequency dependent      REAL DIELECTRIC FUNCTION (independent particle, no local field effects) density-density
     E(ev)        X           Y           Z          XY          YZ          ZX
    0.000000    5.333410    5.057474    5.300498    0.085504    0.067821    0.073886
```

| Mesh | Distinct points | Bands | Complete to (eV) | Least direct gap (eV) | ε₁(0) along x | Along y | Along z | Mean |
| --- | --- | --- | --- | --- | --- | --- | --- | --- |
| 3×2×2 | 8 | 432 | 24.22 | 1.666 | 5.355 | 5.061 | 5.310 | 5.242 |
| 4×3×2 | 14 | 432 | 24.19 | 1.665 | 5.333 | 5.058 | 5.301 | 5.230 |

A run is complete up to its top band's lowest level, measured from the valence top. VASP rounds the number of bands up to suit its processors, so two meshes can have unlike numbers. The finer mesh is the one used from here on. As a check, the static limit was also summed directly from the dipoles at the mesh's points, as ε = 1 + (8π e²/V) Σ w r²/ΔE, where r² is the squared dipole as a mean over x, y and z, with e² = 14.400 eV Å, V = 915.68 Å³ and w each point's weight with its spins. That gives 5.214, against 5.230 from VASP. Up to 22 eV, where both runs are complete, this sum is 5.161 on the coarser mesh and 5.156 on the finer. The table shows how this sum and the oscillator strengths build up with the transitions' energy.

| Up to (eV) | ε₁(0) so far | Electrons' worth of strength |
| --- | --- | --- |
| 2 | 1.114 | 0.26 |
| 3 | 1.700 | 2.73 |
| 4 | 2.681 | 10.46 |
| 5 | 2.994 | 14.57 |
| 6 | 3.229 | 19.37 |
| 7 | 3.519 | 27.46 |
| 8 | 3.781 | 37.20 |
| 9 | 3.931 | 44.33 |
| 10 | 4.061 | 52.17 |
| 12 | 4.391 | 78.86 |
| 14 | 4.722 | 115.84 |
| 16 | 4.934 | 147.26 |
| 18 | 5.058 | 170.69 |
| 20 | 5.119 | 185.21 |
| 22 | 5.156 | 195.93 |
| 24 | 5.175 | 202.53 |
| 26 | 5.185 | 206.70 |
| 28 | 5.189 | 208.34 |
| 30 | 5.189 | 208.61 |
| all | 5.214 | 233.17 |

A complete set of bands would give about the cell's 318 electrons, so 85 are missing, all in transitions above 24.19 eV. One electron's strength at the energy ΔE adds (4π e² ħ²/mV)/ΔE² = 1.51 eV²/ΔE² to the static permittivity. So the permittivity here is too low, by at most 85 × 1.51/24.19² = 0.22, and by less as far as those transitions lie higher.

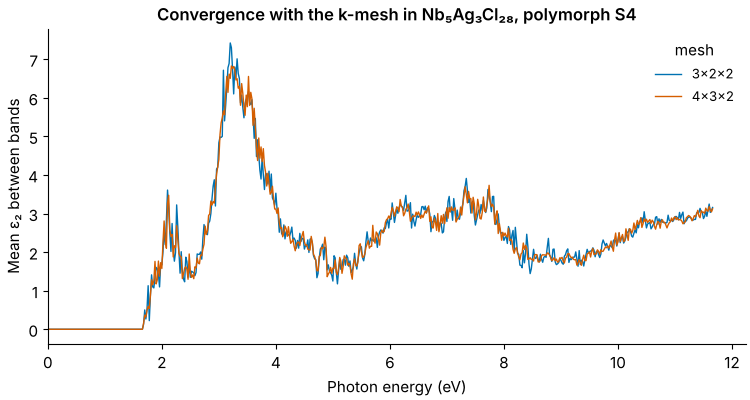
The mean ε₂ of transitions between bands on each k-mesh, as calculated, with no shift and no further smoothing.

#### The gap

The band edges were sought on the finer mesh and in a further run at the held density, at Γ and at the band edges' own points. These are VASP's levels in eV round the gap, where the edges and the least direct gap lie.

```
 k-point     2 :       0.0000    0.5000    0.0000
  band No.  band energies     occupation
    158       1.3955      2.00000
    159       1.4790      2.00000
    160       3.1447      0.00000
    161       3.1897      0.00000
 k-point     1 :       0.5000    0.0000    0.5000
  band No.  band energies     occupation
    158       1.4039      2.00000
    159       1.4617      2.00000
    160       3.1270      0.00000
    161       3.1463      0.00000
```

So r²SCAN+rVV10 has the valence top at (0, 0.5, 0) and the conduction bottom at (0.5, 0, 0.5), and its gap is 3.1270 − 1.4790 = 1.648 eV. The least direct gap is 1.665 eV, at (0.5, 0, 0.5).

A semilocal functional tends to make gaps too narrow, so the levels were calculated again in the hybrid HSE06. A gap needs fewer k-points than a spectrum does. It was run at 500 eV on a 3×2×2 mesh, with the band edges' own points added at no weight where the mesh lacks them. r²SCAN was run first with the same settings and no rVV10, to give the starting orbitals and a gap to compare with.

```
 k-point     3 :       0.0000    0.5000    0.0000
  band No.  band energies     occupation
    158       1.4015      2.00000
    159       1.4846      2.00000
    160       3.1550      0.00000
    161       3.2022      0.00000
 k-point     9 :       0.5000    0.0000    0.5000
  band No.  band energies     occupation
    158       1.4096      2.00000
    159       1.4680      2.00000
    160       3.1394      0.00000
    161       3.1583      0.00000
```

Its gap is 3.1394 − 1.4846 = 1.655 eV, and its least direct gap among these few points 1.670 eV. The hybrid then took these settings and cycles.

```
ENCUT = 500
NBANDS = 184
GGA = PE
LHFCALC = True
HFSCREEN = 0.20787
PRECFOCK = Fast
```

```
       N       E                     dE             d eps       ncg     rms          rms(c)
DAV:   1    -0.177933024305E+03   -0.17793E+03   -0.67731E+00  4464   0.138E+01    0.288E+01
DAV:   2    -0.177928983288E+03    0.40410E-02   -0.74008E-01  5008   0.360E+00    0.220E+01
DAV:   3    -0.177930845090E+03   -0.18618E-02   -0.13698E-01  5584   0.169E+00    0.145E+01
DAV:   4    -0.177937744673E+03   -0.68996E-02   -0.31962E-02  4856   0.918E-01    0.944E+00
DAV:   5    -0.177936219019E+03    0.15257E-02   -0.70073E-03  4024   0.419E-01    0.659E+00
DAV:   6    -0.177937378241E+03   -0.11592E-02   -0.36962E-03  3224   0.225E-01    0.468E+00
DAV:   7    -0.177938322637E+03   -0.94440E-03   -0.19356E-03  2584   0.198E-01    0.334E+00
DAV:   8    -0.177938820968E+03   -0.49833E-03   -0.60155E-04  2072   0.155E-01    0.244E+00
DAV:   9    -0.177939145140E+03   -0.32417E-03   -0.52318E-04  1872   0.145E-01
   1 F= -.17793915E+03 E0= -.17793915E+03  d E =-.504530E-25
```

These are its levels at every point that was run.

```
 k-point     1 :       0.0000    0.0000    0.0000
  band No.  band energies     occupation
    158       0.7510      2.00000
    159       0.8226      2.00000
    160       3.4432      0.00000
    161       3.4633      0.00000
 k-point     2 :       0.3333    0.0000    0.0000
  band No.  band energies     occupation
    158       0.7688      2.00000
    159       0.7873      2.00000
    160       3.4216      0.00000
    161       3.4723      0.00000
 k-point     3 :       0.0000    0.5000    0.0000
  band No.  band energies     occupation
    158       0.7445      2.00000
    159       0.8556      2.00000
    160       3.4253      0.00000
    161       3.4658      0.00000
 k-point     4 :       0.3333    0.5000    0.0000
  band No.  band energies     occupation
    158       0.7238      2.00000
    159       0.7928      2.00000
    160       3.4368      0.00000
    161       3.4733      0.00000
 k-point     5 :       0.0000    0.0000    0.5000
  band No.  band energies     occupation
    158       0.7565      2.00000
    159       0.8178      2.00000
    160       3.4300      0.00000
    161       3.4787      0.00000
 k-point     6 :       0.3333    0.0000    0.5000
  band No.  band energies     occupation
    158       0.7661      2.00000
    159       0.7938      2.00000
    160       3.4209      0.00000
    161       3.4788      0.00000
 k-point     7 :       0.0000    0.5000    0.5000
  band No.  band energies     occupation
    158       0.7503      2.00000
    159       0.8505      2.00000
    160       3.4298      0.00000
    161       3.4667      0.00000
 k-point     8 :       0.3333    0.5000    0.5000
  band No.  band energies     occupation
    158       0.7279      2.00000
    159       0.7911      2.00000
    160       3.4376      0.00000
    161       3.4780      0.00000
 k-point     9 :       0.5000    0.0000    0.5000
  band No.  band energies     occupation
    158       0.7711      2.00000
    159       0.8132      2.00000
    160       3.3985      0.00000
    161       3.4233      0.00000
```

The valence top lies at (0, 0.5, 0) and the conduction bottom at (0.5, 0, 0.5), so the gap is 3.3985 − 0.8556 = 2.543 eV. Among these points the least direct gap is 2.570 eV, at (0, 0.5, 0). At the same settings the hybrid thus changes the gap by +0.888 eV. Those settings, with no rVV10, a lower cutoff and fewer points, take the gap from r²SCAN+rVV10's 1.648 to 1.655 eV, which no error bar here covers. Against the gap of the spectrum's own bands, HSE06's lies 2.5429 − 1.6480 = 0.8949 eV higher. Moving all their empty levels up by that puts their least direct gap at 1.665 + 0.895 = 2.56 eV.

For an error bar both were run again on a 2×1×1 mesh. First r²SCAN, then HSE06:

```
 k-point     3 :       0.0000    0.5000    0.0000
  band No.  band energies     occupation
    158       1.4059      2.00000
    159       1.4877      2.00000
    160       3.1499      0.00000
    161       3.2049      0.00000
 k-point     2 :       0.5000    0.0000    0.0000
  band No.  band energies     occupation
    158       1.4140      2.00000
    159       1.4656      2.00000
    160       3.1350      0.00000
    161       3.1567      0.00000
```

```
 k-point     3 :       0.0000    0.5000    0.0000
  band No.  band energies     occupation
    158       0.7475      2.00000
    159       0.8585      2.00000
    160       3.4225      0.00000
    161       3.4708      0.00000
 k-point     4 :       0.5000    0.0000    0.5000
  band No.  band energies     occupation
    158       0.7705      2.00000
    159       0.8134      2.00000
    160       3.4018      0.00000
    161       3.4243      0.00000
```

Here the gaps are 3.1350 − 1.4877 = 1.647 eV and 3.4018 − 0.8585 = 2.543 eV, so the hybrid's change is +0.896 eV. HSE06's gaps on the two meshes differ by |2.5429 − 2.5433| = 0.0004 eV.

Heavy atoms' orbitals make up part of the band edges, so r²SCAN was also run with spinors and spin–orbit coupling, self-consistently on a 2×1×1 mesh with the band edges' own points added. Without the coupling it gave edges that are already printed above. These are the edges with it, where each level holds one electron.

```
 k-point     3 :       0.0000    0.5000    0.0000
  band No.  band energies     occupation
    315       1.4343      1.00000
    316       1.4343      1.00000
    317       1.5069      1.00000
    318       1.5069      1.00000
    319       3.1425      0.00000
    320       3.1425      0.00000
    321       3.1956      0.00000
    322       3.1956      0.00000
 k-point     2 :       0.5000    0.0000    0.0000
  band No.  band energies     occupation
    315       1.4325      1.00000
    316       1.4325      1.00000
    317       1.4927      1.00000
    318       1.4927      1.00000
    319       3.1245      0.00000
    320       3.1245      0.00000
    321       3.1515      0.00000
    322       3.1515      0.00000
```

The gap goes from 3.1350 − 1.4877 = 1.647 eV to 3.1245 − 1.5069 = 1.618 eV, a change of -0.030 eV. Added to HSE06's gap, that gives 2.51 eV. The spectrum below leaves the coupling out.

#### Which transitions are allowed

A transition's oscillator strength along an axis is f = ΔE |r|² / (ħ²/2m), with r the dipole between its two states, read from VASP's file WAVEDER. It is added up over degenerate levels, for one spin. ħ²/2m is 3.810 eV Å². Here and below, physical constants are CODATA's. V1 is the highest filled band and C1 the lowest empty one. Here a transition counts as allowed if f reaches 0.05 along some axis, as forbidden if it stays under 0.001, and as weak in between. These are the lowest at the points of the further run, among those from at most the 11 highest filled bands to at most the 7 lowest empty ones, with r²SCAN+rVV10's own energies.

At (0.5, 0, 0.5):

| ΔE (eV) | From | To | r² along x, y, z (Å²) | f along x | f along y | f along z | Kind |
| --- | --- | --- | --- | --- | --- | --- | --- |
| 1.665 | V1 (Ag d 64% and Cl p 35%) | C1 (Nb d 85% and Cl p 13%) | 0.0017, 0.0002, 0.0235 | 0.0008 | 0.0001 | 0.0103 | weak |
| 1.685 | V1 (Ag d 64% and Cl p 35%) | C2 (Nb d 84% and Cl p 14%) | 0.0146, 0.0025, 0.0001 | 0.0065 | 0.0011 | 0.0000 | weak |
| 1.723 | V2 (Ag d 60% and Cl p 38%) | C1 (Nb d 85% and Cl p 13%) | 0.0091, 0.0350, 0.0067 | 0.0041 | 0.0158 | 0.0031 | weak |
| 1.742 | V2 (Ag d 60% and Cl p 38%) | C2 (Nb d 84% and Cl p 14%) | 0.0120, 0.0161, 0.0000 | 0.0055 | 0.0073 | 0.0000 | weak |
| 1.754 | V3 (Ag d 65% and Cl p 34%) | C1 (Nb d 85% and Cl p 13%) | 0.1332, 0.0275, 0.0071 | 0.0613 | 0.0127 | 0.0032 | allowed |
| 1.773 | V3 (Ag d 65% and Cl p 34%) | C2 (Nb d 84% and Cl p 14%) | 0.0985, 0.0335, 0.0006 | 0.0458 | 0.0156 | 0.0003 | weak |
| 1.820 | V1 (Ag d 64% and Cl p 35%) | C3 (Nb d 84% and Cl p 14%) | 0.1098, 0.0066, 0.0010 | 0.0524 | 0.0031 | 0.0005 | allowed |
| 1.840 | V1 (Ag d 64% and Cl p 35%) | C4 (Nb d 84% and Cl p 15%) | 0.0083, 0.0042, 0.0086 | 0.0040 | 0.0020 | 0.0042 | weak |
| 1.849 | V1 (Ag d 64% and Cl p 35%) | C5 (Nb d 82% and Cl p 16%) | 0.0133, 0.0001, 0.0016 | 0.0064 | 0.0001 | 0.0008 | weak |
| 1.867 | V4 (Ag d 63% and Cl p 35%) | C1 (Nb d 85% and Cl p 13%) | 0.0945, 0.0018, 0.0024 | 0.0463 | 0.0009 | 0.0012 | weak |
| 1.878 | V2 (Ag d 60% and Cl p 38%) | C3 (Nb d 84% and Cl p 14%) | 0.0003, 0.0000, 0.0004 | 0.0002 | 0.0000 | 0.0002 | forbidden |
| 1.886 | V4 (Ag d 63% and Cl p 35%) | C2 (Nb d 84% and Cl p 14%) | 0.0278, 0.0082, 0.0001 | 0.0137 | 0.0041 | 0.0001 | weak |

At (0, 0.5, 0):

| ΔE (eV) | From | To | r² along x, y, z (Å²) | f along x | f along y | f along z | Kind |
| --- | --- | --- | --- | --- | --- | --- | --- |
| 1.666 | V1 (Ag d 58% and Cl p 41%) | C1 (Nb d 84% and Cl p 13%) | 0.0005, 0.0003, 0.0605 | 0.0002 | 0.0001 | 0.0265 | weak |
| 1.711 | V1 (Ag d 58% and Cl p 41%) | C2 (Nb d 85% and Cl p 13%) | 0.0297, 0.0301, 0.0074 | 0.0133 | 0.0135 | 0.0033 | weak |
| 1.749 | V2 (Ag d 63% and Cl p 35%) | C1 (Nb d 84% and Cl p 13%) | 0.0074, 0.0000, 0.0180 | 0.0034 | 0.0000 | 0.0083 | weak |
| 1.794 | V2 (Ag d 63% and Cl p 35%) | C2 (Nb d 85% and Cl p 13%) | 0.0171, 0.0097, 0.0052 | 0.0081 | 0.0046 | 0.0024 | weak |
| 1.807 | V1 (Ag d 58% and Cl p 41%) | C3 (Nb d 83% and Cl p 16%) | 0.0027, 0.0125, 0.0197 | 0.0013 | 0.0059 | 0.0093 | weak |
| 1.833 | V1 (Ag d 58% and Cl p 41%) | C4 (Nb d 84% and Cl p 15%) | 0.0186, 0.0188, 0.0030 | 0.0089 | 0.0090 | 0.0014 | weak |
| 1.848 | V1 (Ag d 58% and Cl p 41%) | C5 (Nb d 82% and Cl p 17%) | 0.0150, 0.0062, 0.0031 | 0.0073 | 0.0030 | 0.0015 | weak |
| 1.891 | V2 (Ag d 63% and Cl p 35%) | C3 (Nb d 83% and Cl p 16%) | 0.0014, 0.0065, 0.0084 | 0.0007 | 0.0032 | 0.0042 | weak |
| 1.891 | V3 (Ag d 62% and Cl p 36%) | C1 (Nb d 84% and Cl p 13%) | 0.0048, 0.0010, 0.0778 | 0.0024 | 0.0005 | 0.0386 | weak |
| 1.916 | V2 (Ag d 63% and Cl p 35%) | C4 (Nb d 84% and Cl p 15%) | 0.0387, 0.0006, 0.0000 | 0.0194 | 0.0003 | 0.0000 | weak |
| 1.917 | V1 (Ag d 58% and Cl p 41%) | C6 (Nb d 81% and Cl p 17%) | 0.0004, 0.0028, 0.0014 | 0.0002 | 0.0014 | 0.0007 | weak |
| 1.931 | V2 (Ag d 63% and Cl p 35%) | C5 (Nb d 82% and Cl p 17%) | 0.0426, 0.0010, 0.0042 | 0.0216 | 0.0005 | 0.0021 | weak |

At Γ:

| ΔE (eV) | From | To | r² along x, y, z (Å²) | f along x | f along y | f along z | Kind |
| --- | --- | --- | --- | --- | --- | --- | --- |
| 1.718 | V1 (Ag d 59% and Cl p 39%) | C1 (Nb d 83% and Cl p 15%) | 0.0244, 0.0053, 0.0311 | 0.0110 | 0.0024 | 0.0140 | weak |
| 1.739 | V1 (Ag d 59% and Cl p 39%) | C2 (Nb d 85% and Cl p 13%) | 0.0669, 0.0515, 0.0048 | 0.0305 | 0.0235 | 0.0022 | weak |
| 1.763 | V2 (Ag d 62% and Cl p 36%) | C1 (Nb d 83% and Cl p 15%) | 0.0015, 0.0042, 0.0307 | 0.0007 | 0.0019 | 0.0142 | weak |
| 1.784 | V2 (Ag d 62% and Cl p 36%) | C2 (Nb d 85% and Cl p 13%) | 0.0021, 0.0006, 0.0213 | 0.0010 | 0.0003 | 0.0100 | weak |
| 1.817 | V1 (Ag d 59% and Cl p 39%) | C3 (Nb d 84% and Cl p 15%) | 0.0091, 0.0139, 0.0008 | 0.0044 | 0.0066 | 0.0004 | weak |
| 1.862 | V2 (Ag d 62% and Cl p 36%) | C3 (Nb d 84% and Cl p 15%) | 0.0539, 0.0077, 0.0124 | 0.0264 | 0.0038 | 0.0061 | weak |
| 1.883 | V1 (Ag d 59% and Cl p 39%) | C4 (Nb d 83% and Cl p 16%) | 0.0114, 0.0001, 0.0423 | 0.0056 | 0.0001 | 0.0209 | weak |
| 1.909 | V1 (Ag d 59% and Cl p 39%) | C5 (Nb d 85% and Cl p 14%) | 0.0711, 0.0125, 0.0067 | 0.0357 | 0.0063 | 0.0034 | weak |
| 1.922 | V3 (Ag d 63% and Cl p 34%) | C1 (Nb d 83% and Cl p 15%) | 0.0073, 0.0029, 0.0614 | 0.0037 | 0.0015 | 0.0310 | weak |
| 1.928 | V2 (Ag d 62% and Cl p 36%) | C4 (Nb d 83% and Cl p 16%) | 0.0000, 0.0038, 0.0022 | 0.0000 | 0.0019 | 0.0011 | weak |
| 1.937 | V1 (Ag d 59% and Cl p 39%) | C6 (Nb d 81% and Cl p 17%) | 0.0529, 0.0073, 0.0138 | 0.0269 | 0.0037 | 0.0070 | weak |
| 1.943 | V3 (Ag d 63% and Cl p 34%) | C2 (Nb d 85% and Cl p 13%) | 0.0378, 0.0172, 0.0042 | 0.0193 | 0.0088 | 0.0021 | weak |

The lowest transition, at (0.5, 0, 0.5), goes from Ag d 64% and Cl p 35% to Nb d 85% and Cl p 13%. It is weak, with f = 0.010 along z. The lowest allowed one at the points listed lies 0.089 eV higher, at (0.5, 0, 0.5).

#### The spectrum

These are rows of VASP's imaginary part, every 0.1 eV and then every 0.5, on the 4×3×2 mesh, from just under the gap, before any shift.

```
  frequency dependent IMAGINARY DIELECTRIC FUNCTION (independent particle, no local field effects) density-density
     E(ev)      X         Y         Z        XY        YZ        ZX
    1.400000    0.000000    0.000000    0.000000    0.000000    0.000000    0.000000
    1.500000    0.000000    0.000000    0.000000    0.000000    0.000000    0.000000
    1.600000    0.000000    0.000000    0.000000    0.000000    0.000000    0.000000
    1.700000    0.336875    0.160425    0.636476   -0.039669   -0.103044   -0.012826
    1.800000    1.527758    0.742037    0.490240    0.620614    0.162907    0.148921
    1.900000    1.509779    0.483285    1.221363   -0.154230   -0.053224    0.175703
    2.000000    1.708128    1.279633    1.305259   -0.348647   -0.178392    0.076541
    2.100000    2.713680    2.612760    5.563278    0.045124   -0.487014   -0.196119
    2.200000    1.397429    1.636070    2.063128    0.232041   -0.349307    0.029055
    2.300000    1.682441    1.644453    2.221981    0.121847    0.122895   -0.192082
    2.400000    0.936567    1.599476    2.107766    0.182754    0.024613    0.148414
    2.500000    1.398058    1.824473    1.686990   -0.323509    0.131638    0.426845
    2.600000    1.397141    1.569947    1.808781   -0.064443   -0.128257    0.409880
    2.700000    2.242137    1.376948    1.952296    0.070190    0.038407    0.209063
    2.800000    2.622792    1.838198    3.001670    0.232371    0.120601    0.725535
    2.900000    3.440756    3.028659    4.138413   -0.017395    0.098002    0.470076
    3.000000    4.232098    3.143261    5.302289    0.305641    0.404833    0.863279
    3.100000    6.071216    4.527965    5.925395    0.932620    0.752673    1.207659
    3.200000    6.708417    5.483573    7.111444    0.942294    0.970582    0.763137
    3.300000    6.717697    6.538583    6.145574    1.412012    1.279129    0.630968
    3.400000    7.881849    6.536893    5.696342    1.329647    0.954994    0.264539
    3.500000    6.433639    5.285115    5.235269   -0.217582    1.273674   -0.128245
    3.600000    6.093765    5.479745    4.506512   -0.283544    0.658125   -0.322619
    3.700000    6.432046    4.530825    5.483894   -0.009106    0.793549   -0.950541
    3.800000    4.942552    2.957033    3.677760    0.073769    0.260163   -0.618698
    3.900000    3.795820    3.101450    3.489896    0.155883    0.161295   -0.949892
    4.000000    4.000554    2.904468    3.072620    0.149813   -0.184183   -0.346311
    4.100000    3.400983    2.228366    2.798083   -0.137315   -0.141670   -0.188033
    4.200000    2.640232    2.376407    1.977129   -0.340259   -0.371930   -0.000379
    4.300000    2.488536    2.624121    2.220273   -0.179076   -0.100837   -0.074357
    4.400000    2.109023    2.758806    2.024208   -0.105740   -0.251995    0.026928
    4.500000    2.025378    2.583609    2.073083   -0.213634   -0.070875    0.482422
    4.600000    1.623433    2.466020    1.939765   -0.209755   -0.479881    0.136089
    4.700000    1.625093    2.396219    1.311968   -0.022748   -0.384186    0.065373
    4.800000    2.345184    2.278592    1.814454   -0.294497   -0.022098   -0.189616
    4.900000    1.318656    1.440161    1.156804   -0.021095   -0.176209    0.174084
    5.000000    1.186107    1.744173    1.564044    0.002229    0.021070   -0.299393
    5.100000    1.343415    1.911237    1.563059    0.127000    0.000931    0.326734
    5.200000    1.590837    2.508005    1.795082   -0.068495   -0.070911   -0.074901
    5.300000    1.567178    1.840450    1.462314    0.243862   -0.211872   -0.067905
    5.400000    1.161738    2.148298    1.477018   -0.289149   -0.296362   -0.289236
    5.500000    1.660522    2.367587    1.912935   -0.169101   -0.222403   -0.207207
    5.600000    2.156191    2.485316    2.144926   -0.038235   -0.007321    0.406180
    5.700000    2.772754    3.247672    2.816332   -0.182935   -0.510257    0.283953
    5.800000    1.891274    3.204407    2.058874    0.066483   -0.391278   -0.042459
    5.900000    2.508858    2.787997    2.155086   -0.259007   -0.535728    0.149018
    6.000000    3.020953    3.166603    2.691482    0.033682    0.172343    0.120521
    6.100000    3.218491    2.922955    2.738647   -0.137308    0.117003    0.489019
    6.200000    3.273220    2.906288    3.091315    0.096624   -0.091870    0.076636
    6.300000    3.518571    2.750230    3.008511    0.331751   -0.111947   -0.116533
    6.400000    2.859168    2.842410    2.981291    0.182262   -0.289224    0.020298
    6.500000    2.674935    3.019388    3.503572    0.212602   -0.002487    0.267504
    6.600000    2.575609    3.046880    3.259776    0.228128    0.029875   -0.020894
    6.700000    2.410378    2.847923    2.928521   -0.134231    0.109391   -0.067240
    6.800000    2.535856    2.542856    2.855323   -0.166419   -0.092693   -0.569795
    6.900000    3.233555    2.454186    3.347902    0.296627   -0.100937   -0.843365
    7.000000    3.816589    2.488510    3.229498    0.434624    0.093700   -0.664856
    7.100000    3.158801    2.647872    3.423355    0.080926    0.126830   -0.387064
    7.200000    3.165567    2.970450    2.663594   -0.029017   -0.184642    0.219698
    7.300000    4.305330    3.331405    3.235937    0.659179   -0.165269    0.740167
    7.400000    3.636020    3.267050    3.099392    0.185308    0.049250    0.661577
    7.500000    2.375238    3.132030    2.575924    0.169668   -0.213846    0.094027
    7.600000    2.855098    2.622269    3.019940    0.084853   -0.112414    0.029619
    7.700000    3.435947    3.403073    2.830863   -0.217574    0.131976   -0.510797
    7.800000    3.703285    2.887732    2.989192   -0.212903    0.196743   -0.343854
    7.900000    2.769431    2.199579    2.069837    0.033793    0.052185   -0.170330
    8.000000    2.667138    2.155390    2.274890    0.212947   -0.045435    0.096218
    8.100000    2.273177    2.253336    2.215520   -0.200048   -0.108604   -0.319839
    8.200000    2.282495    1.993368    1.978606   -0.190009   -0.006578    0.007329
    8.300000    2.340745    1.770557    1.716791   -0.042329    0.087302   -0.097324
    8.400000    1.723895    2.392182    2.313825   -0.129043    0.025001   -0.039987
    8.500000    1.718065    2.039543    1.679578   -0.113376   -0.202230   -0.022043
    8.600000    1.683679    1.944254    1.485848   -0.054596   -0.157390   -0.088674
    8.700000    1.859053    2.161347    1.737698   -0.161878   -0.112194   -0.189341
    8.800000    1.691691    2.168454    1.957439   -0.142697   -0.046884   -0.053249
    8.900000    1.594137    1.714910    1.914901   -0.053108    0.030153    0.016732
    9.000000    1.669030    1.959805    1.766526    0.041713    0.086507   -0.070849
    9.100000    1.907089    1.782485    1.954540    0.080295    0.157398   -0.062438
    9.200000    1.816112    1.912580    1.960860   -0.055360    0.260446   -0.174716
    9.300000    1.784721    1.667983    1.666972    0.017739    0.117985    0.013938
    9.400000    2.086200    1.786833    1.976910   -0.058531   -0.005825    0.003345
    9.500000    2.064721    2.118571    2.011970    0.009793    0.183402    0.037257
    9.600000    1.993084    1.997815    1.991700   -0.076018    0.102968    0.021476
    9.700000    2.072486    2.051649    2.186216    0.117114    0.024229   -0.099760
    9.800000    2.027465    2.146055    2.049199   -0.117520    0.174383    0.079471
    9.900000    2.122057    2.130583    2.162274   -0.084180    0.075680   -0.008138
   10.000000    2.237788    2.171516    2.338858   -0.079502    0.134335    0.025690
   10.100000    2.067965    2.193035    2.426905   -0.110986   -0.011878    0.001340
   10.200000    2.617710    2.638835    2.715659   -0.129242   -0.041972   -0.002639
   10.300000    2.412706    2.449943    2.435204   -0.101964    0.153681   -0.156429
   10.400000    3.038577    2.897280    2.919416   -0.112183   -0.085333   -0.133343
   10.500000    2.837309    2.825835    2.913311   -0.002871   -0.132309   -0.035987
   10.600000    2.855902    2.850843    2.842555   -0.182022   -0.027339    0.109872
   10.700000    2.686561    2.761772    2.819030   -0.043355    0.075267   -0.012400
   10.800000    2.714611    2.711134    2.774791    0.058265   -0.128746    0.037269
   10.900000    2.809204    2.602772    2.958807   -0.110950    0.072996    0.107619
   11.000000    2.908924    2.917254    2.833263   -0.062962   -0.185188    0.112998
   11.100000    2.953218    2.926082    2.588945    0.164450   -0.054437    0.057467
   11.200000    3.018634    2.728245    2.880753    0.041925    0.079909   -0.003232
   11.300000    2.789325    2.738776    2.940776   -0.070512    0.021327    0.022934
   11.400000    3.136193    3.096605    3.002573    0.041441   -0.078236   -0.029793
   11.500000    3.017313    2.995743    3.231340    0.107595   -0.035166   -0.009838
   11.600000    3.224832    3.183927    3.249868    0.008628   -0.027774   -0.022676
   12.000000    3.222705    3.168786    3.103559   -0.044991   -0.083092   -0.017495
   12.500000    3.442108    3.650423    3.385209   -0.003805   -0.123883    0.054353
   13.000000    3.384308    3.616800    3.332468    0.156965    0.009980   -0.002530
   13.500000    3.345982    3.460161    3.517481    0.050277    0.098818    0.054709
   14.000000    2.880661    2.970157    3.100035   -0.039461    0.111598    0.080664
   14.500000    2.688558    2.723330    2.869781   -0.075817    0.084014   -0.000669
   15.000000    2.578821    2.514662    2.616089   -0.061804    0.043327    0.045667
   15.500000    2.291259    2.334316    2.344209    0.014717   -0.057202    0.013632
   16.000000    2.082982    1.780736    1.905172   -0.005712   -0.036947   -0.048189
   16.500000    2.310371    2.929636    2.128174    0.054748    0.113317    0.042212
   17.000000    1.737294    1.573987    1.494313    0.008489   -0.043444    0.037721
   17.500000    1.276873    1.280296    1.227048   -0.051553   -0.011908    0.001587
   18.000000    1.093431    1.128451    1.048665    0.002128   -0.002892    0.030670
   18.500000    0.961989    0.977433    0.977086    0.008640    0.024329   -0.029969
   19.000000    0.854424    0.931586    0.921341   -0.048229    0.021766   -0.026107
   19.500000    0.804546    0.870876    0.870827   -0.019737    0.069254   -0.040695
   20.000000    0.757267    0.791258    0.801792    0.003160    0.014433    0.001048
   20.500000    0.627619    0.738957    0.722971   -0.001436    0.009347    0.003283
   21.000000    0.623928    0.572091    0.589824   -0.008329    0.002437    0.011983
   21.500000    0.518684    0.495514    0.506445   -0.010821   -0.010197    0.022581
   22.000000    0.432986    0.416734    0.429606    0.000419   -0.001458    0.000855
   22.500000    0.363801    0.378723    0.388751    0.007904    0.003706   -0.009022
   23.000000    0.334019    0.331749    0.329986   -0.006009    0.002991    0.003044
   23.500000    0.310211    0.309442    0.290488   -0.003925   -0.005373   -0.002785
   24.000000    0.245060    0.267123    0.265756   -0.009853   -0.000111    0.002335
```

Every transition under 30 eV was moved up by the 0.895 eV that brings the gap to HSE06's, with its dipole kept, and ε₁ was found again. That takes the mean static permittivity from 5.23 to 4.59, with principal values from 4.44 to 4.73.

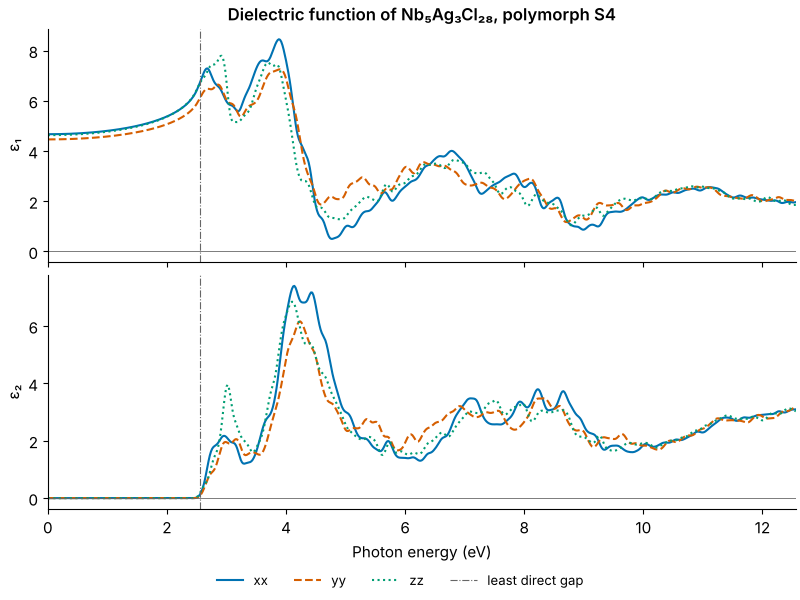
The real (top) and imaginary (bottom) diagonal parts of the dielectric tensor from independent transitions in r²SCAN+rVV10, moved up by 0.89 eV to HSE06's gap, smoothed by 0.05 eV.

The table gives the tensor that results, in the axes above, each value as a mean over 0.02 eV. The complex index is n + ik = √ε, the absorption coefficient is α = 4πk/λ, and the reflectance face on is |(√ε − 1)/(√ε + 1)|². In the table n, k and α are those of the mean of the tensor's diagonal, and R is the mean over its three principal polarisations.

| Energy (eV) | ε₁ xx | ε₁ yy | ε₁ zz | ε₁ xy | ε₁ xz | ε₁ yz | ε₂ xx | ε₂ yy | ε₂ zz | ε₂ xy | ε₂ xz | ε₂ yz | n | k | α (1/µm) | R (%) |
| --- | --- | --- | --- | --- | --- | --- | --- | --- | --- | --- | --- | --- | --- | --- | --- | --- |
| 0.0 | 4.67 | 4.46 | 4.63 | 0.06 | 0.05 | 0.05 | 0.00 | 0.00 | 0.00 | 0.00 | 0.00 | 0.00 | 2.142 | 0.000 | 0.00 | 13.2 |
| 0.5 | 4.70 | 4.49 | 4.66 | 0.07 | 0.06 | 0.05 | 0.00 | 0.00 | 0.00 | 0.00 | 0.00 | 0.00 | 2.149 | 0.000 | 0.00 | 13.3 |
| 1.0 | 4.80 | 4.58 | 4.77 | 0.07 | 0.06 | 0.06 | 0.00 | 0.00 | 0.00 | 0.00 | 0.00 | 0.00 | 2.172 | 0.000 | 0.00 | 13.6 |
| 1.5 | 5.00 | 4.75 | 4.97 | 0.08 | 0.07 | 0.06 | 0.00 | 0.00 | 0.00 | 0.00 | 0.00 | 0.00 | 2.215 | 0.000 | 0.00 | 14.3 |
| 1.6 | 5.06 | 4.80 | 5.03 | 0.08 | 0.07 | 0.06 | 0.00 | 0.00 | 0.00 | 0.00 | 0.00 | 0.00 | 2.228 | 0.000 | 0.00 | 14.5 |
| 1.7 | 5.12 | 4.85 | 5.10 | 0.08 | 0.07 | 0.06 | 0.00 | 0.00 | 0.00 | 0.00 | 0.00 | 0.00 | 2.241 | 0.000 | 0.00 | 14.7 |
| 1.8 | 5.19 | 4.91 | 5.17 | 0.09 | 0.07 | 0.06 | 0.00 | 0.00 | 0.00 | 0.00 | 0.00 | 0.00 | 2.257 | 0.000 | 0.00 | 14.9 |
| 1.9 | 5.28 | 4.98 | 5.26 | 0.09 | 0.07 | 0.07 | 0.00 | 0.00 | 0.00 | 0.00 | 0.00 | 0.00 | 2.275 | 0.000 | 0.00 | 15.1 |
| 2.0 | 5.37 | 5.06 | 5.36 | 0.09 | 0.08 | 0.07 | 0.00 | 0.00 | 0.00 | 0.00 | 0.00 | 0.00 | 2.295 | 0.000 | 0.00 | 15.4 |
| 2.1 | 5.49 | 5.16 | 5.48 | 0.10 | 0.08 | 0.07 | 0.00 | 0.00 | 0.00 | 0.00 | 0.00 | 0.00 | 2.318 | 0.000 | 0.00 | 15.8 |
| 2.2 | 5.62 | 5.27 | 5.62 | 0.11 | 0.08 | 0.07 | 0.00 | 0.00 | 0.00 | 0.00 | 0.00 | 0.00 | 2.346 | 0.000 | 0.00 | 16.2 |
| 2.3 | 5.79 | 5.41 | 5.80 | 0.12 | 0.08 | 0.07 | 0.00 | 0.00 | 0.00 | 0.00 | 0.00 | 0.00 | 2.381 | 0.000 | 0.00 | 16.7 |
| 2.4 | 6.02 | 5.59 | 6.04 | 0.13 | 0.09 | 0.07 | 0.00 | 0.00 | 0.00 | 0.00 | 0.00 | 0.00 | 2.425 | 0.000 | 0.00 | 17.3 |
| 2.5 | 6.36 | 5.85 | 6.39 | 0.15 | 0.08 | 0.08 | 0.00 | 0.00 | 0.00 | 0.00 | 0.00 | 0.00 | 2.490 | 0.000 | 0.00 | 18.2 |
| 2.6 | 7.00 | 6.36 | 6.87 | 0.19 | 0.07 | 0.14 | 0.32 | 0.17 | 0.57 | -0.05 | 0.00 | -0.09 | 2.598 | 0.068 | 1.80 | 19.7 |
| 2.7 | 7.60 | 6.65 | 7.34 | 0.45 | 0.11 | 0.12 | 1.59 | 0.82 | 0.55 | 0.60 | 0.11 | 0.20 | 2.689 | 0.184 | 5.02 | 21.2 |
| 2.8 | 6.63 | 6.48 | 7.10 | -0.16 | -0.01 | -0.26 | 1.69 | 0.62 | 1.30 | -0.13 | 0.15 | -0.03 | 2.606 | 0.231 | 6.55 | 20.2 |
| 2.9 | 6.75 | 6.62 | 8.25 | 0.14 | 0.06 | -0.23 | 2.07 | 1.46 | 1.71 | -0.36 | -0.05 | -0.22 | 2.704 | 0.323 | 9.50 | 21.7 |
| 3.0 | 5.99 | 6.02 | 7.70 | 0.13 | 0.40 | -0.15 | 2.38 | 2.22 | 5.36 | 0.13 | -0.34 | -0.62 | 2.639 | 0.629 | 19.13 | 22.5 |
| 3.1 | 5.80 | 5.97 | 5.02 | -0.13 | 0.46 | 0.56 | 1.63 | 1.82 | 2.40 | 0.14 | 0.14 | -0.21 | 2.400 | 0.406 | 12.76 | 18.2 |
| 3.2 | 5.29 | 5.54 | 4.86 | -0.02 | 0.43 | 0.64 | 1.65 | 1.91 | 2.29 | 0.06 | -0.23 | 0.23 | 2.325 | 0.419 | 13.60 | 17.2 |
| 3.3 | 6.32 | 5.71 | 5.30 | 0.20 | 0.55 | 0.58 | 1.15 | 1.43 | 2.19 | 0.09 | 0.22 | -0.10 | 2.426 | 0.328 | 10.97 | 18.1 |
| 3.4 | 6.44 | 5.88 | 5.20 | -0.02 | 0.24 | -0.14 | 1.17 | 1.69 | 1.49 | -0.24 | 0.43 | 0.15 | 2.435 | 0.298 | 10.27 | 18.1 |
| 3.5 | 7.23 | 5.96 | 6.70 | 0.73 | 0.06 | 0.52 | 1.40 | 1.64 | 1.92 | -0.09 | 0.40 | -0.14 | 2.595 | 0.319 | 11.32 | 20.3 |
| 3.6 | 7.63 | 6.50 | 7.14 | 0.70 | 0.09 | 0.44 | 2.34 | 1.47 | 2.05 | 0.10 | 0.21 | 0.03 | 2.687 | 0.363 | 13.24 | 21.6 |
| 3.7 | 7.53 | 7.11 | 7.77 | 0.39 | 0.40 | 0.53 | 2.81 | 1.96 | 3.20 | 0.22 | 0.61 | 0.10 | 2.775 | 0.479 | 17.96 | 23.3 |
| 3.8 | 8.09 | 7.05 | 7.26 | 0.65 | 0.31 | 0.83 | 3.23 | 2.83 | 3.84 | 0.03 | 0.44 | 0.24 | 2.796 | 0.590 | 22.73 | 24.1 |
| 3.9 | 8.67 | 7.38 | 7.57 | 1.06 | 0.63 | 0.83 | 4.63 | 3.41 | 5.65 | 0.48 | 1.07 | 0.59 | 2.913 | 0.783 | 30.96 | 26.6 |
| 4.0 | 7.54 | 7.19 | 6.18 | 0.63 | -0.47 | 0.64 | 5.98 | 4.87 | 6.25 | 0.98 | 1.06 | 0.85 | 2.827 | 1.008 | 40.87 | 27.7 |
| 4.1 | 6.33 | 5.88 | 4.73 | -0.17 | -0.68 | 0.56 | 7.15 | 5.45 | 7.15 | 1.12 | 1.00 | 0.99 | 2.676 | 1.231 | 51.14 | 28.8 |
| 4.2 | 4.11 | 5.19 | 3.11 | -0.70 | -0.70 | -0.17 | 6.72 | 6.50 | 6.20 | 1.20 | 0.39 | 1.18 | 2.430 | 1.331 | 56.68 | 28.4 |
| 4.3 | 3.92 | 3.63 | 3.01 | -0.76 | -0.65 | -0.06 | 7.31 | 6.20 | 5.41 | 1.25 | 0.45 | 0.90 | 2.318 | 1.360 | 59.28 | 27.8 |
| 4.4 | 4.05 | 2.67 | 2.75 | -0.89 | -0.98 | -0.87 | 7.00 | 5.33 | 5.58 | 0.00 | 0.02 | 1.16 | 2.226 | 1.341 | 59.81 | 27.6 |
| 4.5 | 2.09 | 2.00 | 1.56 | -0.54 | -0.89 | -0.56 | 6.29 | 5.22 | 4.69 | -0.22 | -0.47 | 0.58 | 1.950 | 1.385 | 63.16 | 26.9 |
| 4.6 | 1.62 | 1.82 | 1.86 | -0.51 | -0.35 | -0.69 | 5.80 | 3.99 | 4.69 | 0.02 | -0.71 | 0.73 | 1.858 | 1.298 | 60.54 | 24.7 |
| 4.7 | 0.36 | 2.09 | 1.23 | -0.36 | -0.30 | -0.91 | 5.32 | 3.20 | 4.08 | 0.15 | -0.45 | 0.36 | 1.674 | 1.255 | 59.76 | 24.0 |
| 4.8 | 0.63 | 2.07 | 1.41 | -0.50 | -0.03 | -0.92 | 3.89 | 3.18 | 3.46 | 0.12 | -0.76 | 0.20 | 1.603 | 1.096 | 53.31 | 20.8 |
| 4.9 | 0.55 | 2.21 | 1.37 | -0.65 | 0.21 | -0.90 | 3.54 | 2.78 | 2.94 | -0.01 | -0.26 | -0.13 | 1.542 | 1.001 | 49.71 | 19.1 |
| 5.0 | 1.01 | 2.31 | 1.30 | -0.31 | 0.10 | -0.79 | 3.07 | 2.11 | 2.55 | -0.18 | -0.25 | -0.23 | 1.506 | 0.855 | 43.33 | 15.2 |
| 5.1 | 0.89 | 2.81 | 1.74 | -0.23 | 0.10 | -0.44 | 2.75 | 2.45 | 2.22 | -0.27 | -0.07 | -0.34 | 1.562 | 0.792 | 40.92 | 14.0 |
| 5.2 | 1.11 | 2.77 | 1.84 | -0.08 | 0.13 | -0.41 | 2.25 | 2.50 | 2.11 | -0.18 | -0.02 | -0.16 | 1.563 | 0.732 | 38.57 | 12.6 |
| 5.3 | 1.54 | 3.10 | 2.01 | -0.08 | 0.19 | -0.32 | 2.07 | 2.71 | 1.94 | -0.09 | 0.07 | -0.27 | 1.638 | 0.683 | 36.70 | 11.9 |
| 5.4 | 1.47 | 2.55 | 2.04 | -0.10 | -0.22 | -0.47 | 1.99 | 2.62 | 2.12 | -0.24 | 0.40 | -0.13 | 1.587 | 0.707 | 38.71 | 12.0 |
| 5.5 | 1.97 | 2.86 | 2.14 | -0.06 | -0.16 | -0.11 | 1.71 | 2.67 | 2.05 | -0.19 | 0.12 | -0.42 | 1.656 | 0.647 | 36.09 | 11.2 |
| 5.6 | 2.14 | 2.00 | 2.19 | -0.14 | -0.20 | -0.01 | 1.50 | 2.31 | 1.32 | -0.04 | 0.03 | -0.41 | 1.554 | 0.550 | 31.22 | 9.1 |
| 5.7 | 2.31 | 2.65 | 2.82 | -0.09 | -0.10 | -0.33 | 2.26 | 2.28 | 1.81 | -0.31 | -0.15 | -0.12 | 1.724 | 0.614 | 35.49 | 11.6 |
| 5.8 | 1.87 | 2.36 | 1.96 | -0.06 | 0.01 | 0.44 | 1.38 | 1.53 | 1.23 | -0.08 | 0.15 | -0.11 | 1.508 | 0.458 | 26.91 | 7.4 |
| 5.9 | 2.45 | 2.99 | 2.79 | 0.01 | 0.21 | -0.18 | 1.33 | 1.75 | 1.66 | 0.05 | -0.17 | 0.05 | 1.720 | 0.459 | 27.47 | 9.6 |
| 6.0 | 2.75 | 3.59 | 2.80 | -0.17 | -0.15 | -0.33 | 1.43 | 1.92 | 1.61 | 0.03 | 0.29 | -0.09 | 1.804 | 0.458 | 27.86 | 10.7 |
| 6.1 | 2.89 | 3.28 | 3.03 | -0.01 | -0.15 | -0.30 | 1.52 | 2.50 | 1.65 | -0.09 | -0.04 | -0.20 | 1.827 | 0.517 | 31.99 | 11.5 |
| 6.2 | 2.73 | 3.09 | 2.98 | -0.10 | -0.23 | -0.13 | 1.47 | 1.82 | 1.50 | 0.16 | -0.10 | -0.25 | 1.771 | 0.451 | 28.35 | 10.1 |
| 6.3 | 3.16 | 3.45 | 3.46 | -0.10 | -0.02 | -0.08 | 1.17 | 2.22 | 1.56 | -0.23 | -0.23 | -0.32 | 1.884 | 0.439 | 28.02 | 11.5 |
| 6.4 | 3.26 | 3.24 | 3.33 | 0.07 | 0.07 | -0.06 | 1.62 | 2.35 | 1.95 | -0.18 | -0.19 | -0.23 | 1.884 | 0.524 | 34.00 | 12.4 |
| 6.5 | 3.67 | 3.42 | 3.58 | 0.17 | 0.22 | 0.02 | 1.97 | 2.57 | 2.15 | -0.06 | 0.26 | -0.05 | 1.969 | 0.566 | 37.28 | 13.8 |
| 6.6 | 3.79 | 3.34 | 3.45 | 0.16 | 0.13 | 0.08 | 2.41 | 2.90 | 2.49 | -0.09 | 0.09 | -0.40 | 1.988 | 0.653 | 43.70 | 15.1 |
| 6.7 | 3.76 | 3.33 | 3.20 | -0.14 | 0.01 | -0.03 | 1.90 | 3.03 | 1.98 | 0.06 | -0.01 | -0.25 | 1.944 | 0.592 | 40.23 | 13.9 |
| 6.8 | 4.15 | 3.18 | 3.76 | 0.04 | 0.19 | 0.37 | 2.63 | 2.87 | 2.28 | -0.26 | 0.23 | -0.49 | 2.026 | 0.640 | 44.10 | 15.5 |
| 6.9 | 3.79 | 3.09 | 3.59 | 0.11 | 0.17 | 0.34 | 2.96 | 3.15 | 2.61 | 0.02 | 0.25 | 0.21 | 2.004 | 0.725 | 50.73 | 16.1 |
| 7.0 | 3.62 | 2.72 | 3.54 | 0.04 | -0.42 | -0.02 | 3.31 | 3.09 | 2.87 | -0.12 | 0.48 | 0.06 | 1.976 | 0.781 | 55.44 | 16.8 |
| 7.1 | 2.98 | 2.54 | 3.07 | 0.28 | -0.53 | 0.04 | 3.51 | 2.93 | 3.13 | 0.09 | 0.09 | -0.05 | 1.891 | 0.843 | 60.67 | 16.7 |
| 7.2 | 2.60 | 2.74 | 3.14 | 0.05 | -0.38 | -0.12 | 3.63 | 2.83 | 3.07 | 0.31 | -0.11 | -0.13 | 1.881 | 0.844 | 61.61 | 16.5 |
| 7.3 | 2.26 | 2.86 | 3.19 | 0.04 | 0.01 | 0.06 | 2.85 | 2.92 | 3.04 | 0.09 | -0.04 | -0.26 | 1.844 | 0.796 | 58.92 | 15.5 |
| 7.4 | 2.52 | 2.52 | 2.93 | 0.07 | -0.24 | 0.18 | 2.62 | 2.99 | 3.46 | 0.21 | 0.19 | -0.07 | 1.827 | 0.827 | 62.05 | 15.7 |
| 7.5 | 2.71 | 2.44 | 2.93 | -0.09 | -0.30 | 0.17 | 2.60 | 3.05 | 3.36 | 0.22 | 0.02 | 0.04 | 1.834 | 0.818 | 62.20 | 15.7 |
| 7.6 | 2.69 | 2.19 | 2.02 | -0.21 | -0.61 | 0.24 | 2.46 | 3.03 | 2.99 | -0.09 | -0.06 | 0.10 | 1.724 | 0.820 | 63.16 | 15.1 |
| 7.7 | 2.94 | 2.02 | 2.48 | 0.20 | -0.59 | 0.15 | 2.66 | 2.57 | 2.91 | -0.12 | -0.59 | -0.06 | 1.755 | 0.773 | 60.36 | 14.3 |
| 7.8 | 3.00 | 2.33 | 2.66 | 0.16 | 0.01 | 0.08 | 3.00 | 2.41 | 3.27 | 0.21 | -0.77 | -0.01 | 1.816 | 0.797 | 63.00 | 15.1 |
| 7.9 | 2.89 | 2.61 | 2.38 | 0.14 | 0.33 | -0.19 | 3.63 | 2.48 | 3.13 | 0.37 | -0.55 | 0.14 | 1.827 | 0.843 | 67.50 | 16.0 |
| 8.0 | 2.50 | 2.79 | 1.98 | -0.08 | 0.35 | -0.24 | 3.21 | 2.59 | 3.47 | 0.11 | -0.41 | 0.11 | 1.782 | 0.867 | 70.29 | 16.4 |
| 8.1 | 2.95 | 2.92 | 1.82 | -0.14 | 0.51 | 0.08 | 3.27 | 2.79 | 2.64 | 0.02 | 0.14 | -0.19 | 1.794 | 0.809 | 66.42 | 15.4 |
| 8.2 | 2.67 | 2.60 | 2.47 | 0.03 | 0.43 | 0.18 | 4.08 | 3.43 | 3.07 | 0.42 | 0.60 | -0.15 | 1.864 | 0.946 | 78.60 | 17.9 |
| 8.3 | 1.60 | 2.19 | 1.94 | 0.01 | -0.30 | 0.05 | 3.66 | 3.38 | 3.12 | 0.18 | 0.60 | 0.03 | 1.703 | 0.994 | 83.60 | 17.9 |
| 8.4 | 2.15 | 1.54 | 1.92 | -0.20 | -0.31 | 0.08 | 2.68 | 3.20 | 2.76 | 0.19 | 0.05 | -0.14 | 1.628 | 0.884 | 75.29 | 15.5 |
| 8.5 | 2.20 | 1.75 | 2.03 | -0.17 | -0.38 | 0.01 | 2.89 | 2.77 | 3.04 | 0.12 | -0.04 | -0.07 | 1.660 | 0.873 | 75.25 | 15.4 |
| 8.6 | 2.43 | 1.66 | 1.75 | -0.49 | -0.23 | 0.19 | 3.52 | 3.41 | 2.88 | -0.19 | -0.51 | 0.10 | 1.696 | 0.965 | 84.08 | 17.4 |
| 8.7 | 1.07 | 1.20 | 1.35 | -0.04 | -0.07 | 0.00 | 3.73 | 2.88 | 3.05 | -0.21 | -0.30 | 0.19 | 1.524 | 1.057 | 93.19 | 18.5 |
| 8.8 | 1.07 | 1.31 | 0.75 | -0.03 | 0.19 | -0.13 | 3.06 | 2.36 | 2.22 | 0.02 | -0.13 | 0.09 | 1.377 | 0.925 | 82.47 | 15.4 |
| 8.9 | 1.10 | 1.52 | 1.23 | 0.03 | 0.00 | -0.06 | 2.77 | 2.27 | 2.28 | 0.21 | 0.06 | -0.03 | 1.421 | 0.858 | 77.43 | 13.9 |
| 9.0 | 0.66 | 1.32 | 1.44 | -0.24 | 0.08 | 0.05 | 2.31 | 2.37 | 2.25 | -0.22 | -0.30 | -0.06 | 1.363 | 0.847 | 77.30 | 13.7 |
| 9.1 | 1.09 | 1.39 | 1.60 | 0.06 | 0.03 | -0.08 | 2.27 | 1.96 | 2.04 | -0.15 | -0.01 | 0.03 | 1.388 | 0.753 | 69.46 | 11.6 |
| 9.2 | 1.09 | 1.94 | 1.93 | -0.15 | 0.09 | 0.03 | 2.34 | 1.81 | 1.74 | -0.09 | -0.06 | 0.07 | 1.453 | 0.675 | 62.90 | 10.7 |
| 9.3 | 1.04 | 1.99 | 1.02 | -0.21 | 0.01 | -0.32 | 1.65 | 2.28 | 2.16 | -0.11 | 0.00 | 0.00 | 1.376 | 0.737 | 69.49 | 11.6 |
| 9.4 | 1.57 | 1.83 | 1.62 | -0.03 | -0.07 | -0.13 | 1.75 | 2.02 | 1.65 | -0.11 | -0.03 | -0.21 | 1.438 | 0.628 | 59.82 | 9.2 |
| 9.5 | 1.53 | 1.77 | 1.79 | 0.01 | -0.03 | 0.19 | 1.73 | 1.98 | 1.54 | -0.09 | -0.09 | -0.14 | 1.437 | 0.608 | 58.52 | 9.0 |
| 9.6 | 1.49 | 2.07 | 1.97 | -0.08 | 0.12 | 0.08 | 1.84 | 2.23 | 1.71 | -0.18 | -0.16 | -0.10 | 1.502 | 0.642 | 62.43 | 10.0 |
| 9.7 | 1.62 | 1.55 | 2.08 | 0.11 | 0.03 | 0.20 | 1.65 | 2.15 | 1.93 | -0.12 | -0.05 | -0.07 | 1.473 | 0.648 | 63.66 | 10.0 |
| 9.8 | 1.81 | 1.82 | 1.99 | 0.10 | 0.03 | 0.16 | 1.61 | 1.80 | 1.96 | -0.03 | -0.01 | 0.03 | 1.494 | 0.597 | 59.34 | 9.2 |
| 9.9 | 2.04 | 1.77 | 2.14 | 0.01 | 0.06 | 0.18 | 1.70 | 2.00 | 1.83 | 0.02 | -0.06 | 0.11 | 1.531 | 0.602 | 60.43 | 9.6 |
| 10.0 | 2.27 | 2.00 | 2.09 | 0.03 | 0.05 | 0.10 | 1.92 | 1.83 | 1.92 | 0.07 | -0.04 | 0.14 | 1.575 | 0.601 | 60.87 | 9.9 |
| 10.1 | 2.01 | 1.94 | 2.08 | -0.04 | 0.04 | -0.04 | 1.78 | 1.84 | 1.94 | -0.06 | -0.15 | 0.24 | 1.540 | 0.602 | 61.66 | 9.6 |
| 10.2 | 2.23 | 2.08 | 2.24 | -0.03 | 0.13 | -0.11 | 1.81 | 1.70 | 1.71 | 0.02 | 0.02 | 0.11 | 1.578 | 0.552 | 57.04 | 9.2 |
| 10.3 | 2.24 | 2.24 | 2.39 | 0.03 | 0.03 | 0.00 | 2.02 | 1.73 | 1.90 | -0.04 | -0.02 | 0.02 | 1.622 | 0.581 | 60.70 | 10.1 |
| 10.4 | 2.22 | 2.43 | 2.35 | -0.03 | 0.06 | -0.03 | 1.96 | 2.04 | 1.91 | -0.02 | 0.03 | 0.16 | 1.642 | 0.601 | 63.30 | 10.5 |
| 10.5 | 2.46 | 2.27 | 2.39 | -0.03 | 0.01 | -0.02 | 2.00 | 1.93 | 1.94 | -0.08 | 0.03 | 0.12 | 1.651 | 0.592 | 63.06 | 10.5 |
| 10.6 | 2.28 | 2.51 | 2.54 | -0.05 | 0.01 | -0.09 | 2.03 | 2.02 | 2.11 | 0.09 | -0.08 | 0.02 | 1.678 | 0.611 | 65.61 | 11.1 |
| 10.7 | 2.41 | 2.54 | 2.51 | -0.09 | 0.09 | -0.13 | 2.06 | 2.19 | 2.12 | -0.12 | 0.07 | 0.16 | 1.697 | 0.627 | 67.97 | 11.5 |
| 10.8 | 2.36 | 2.40 | 2.62 | 0.02 | 0.00 | -0.09 | 2.07 | 2.09 | 2.16 | -0.08 | -0.01 | 0.06 | 1.689 | 0.623 | 68.20 | 11.3 |
| 10.9 | 2.53 | 2.71 | 2.54 | -0.09 | 0.01 | -0.03 | 2.33 | 2.29 | 2.35 | -0.09 | 0.00 | 0.15 | 1.743 | 0.667 | 73.69 | 12.5 |
| 11.0 | 2.44 | 2.50 | 2.59 | -0.07 | -0.04 | -0.10 | 2.13 | 2.25 | 2.45 | -0.12 | 0.00 | -0.02 | 1.717 | 0.663 | 73.94 | 12.2 |
| 11.1 | 2.63 | 2.61 | 2.55 | 0.07 | 0.01 | -0.11 | 2.54 | 2.61 | 2.65 | -0.14 | -0.01 | -0.01 | 1.771 | 0.734 | 82.60 | 13.8 |
| 11.2 | 2.48 | 2.49 | 2.51 | 0.09 | -0.04 | -0.12 | 2.56 | 2.64 | 2.63 | -0.10 | -0.17 | 0.14 | 1.747 | 0.747 | 84.79 | 13.8 |
| 11.3 | 2.42 | 2.13 | 2.35 | 0.10 | 0.21 | -0.08 | 2.92 | 2.76 | 2.81 | -0.11 | -0.09 | -0.08 | 1.725 | 0.820 | 93.95 | 14.8 |
| 11.4 | 2.25 | 2.17 | 2.27 | -0.03 | 0.14 | -0.09 | 2.82 | 2.76 | 2.92 | -0.04 | -0.02 | -0.13 | 1.708 | 0.829 | 95.78 | 14.8 |
| 11.5 | 2.13 | 2.17 | 2.06 | 0.10 | 0.11 | -0.03 | 2.81 | 2.84 | 2.80 | -0.13 | 0.10 | -0.05 | 1.680 | 0.838 | 97.73 | 14.8 |
| 11.6 | 2.27 | 2.14 | 2.06 | 0.23 | 0.10 | 0.02 | 2.72 | 2.83 | 2.82 | -0.03 | 0.03 | 0.08 | 1.686 | 0.828 | 97.33 | 14.7 |
| 11.7 | 2.12 | 2.08 | 2.04 | 0.14 | 0.13 | -0.01 | 2.79 | 2.71 | 2.80 | 0.07 | 0.06 | -0.09 | 1.664 | 0.831 | 98.54 | 14.5 |
| 11.8 | 2.12 | 2.32 | 2.17 | 0.06 | 0.05 | -0.10 | 2.80 | 2.63 | 2.87 | -0.09 | 0.12 | 0.06 | 1.695 | 0.817 | 97.66 | 14.5 |
| 11.9 | 2.12 | 2.16 | 1.94 | 0.18 | -0.03 | 0.00 | 2.92 | 2.93 | 2.85 | -0.06 | 0.11 | -0.18 | 1.678 | 0.864 | 104.15 | 15.3 |
| 12.0 | 2.11 | 1.88 | 2.01 | 0.06 | -0.09 | 0.01 | 2.99 | 2.88 | 2.62 | 0.16 | 0.03 | -0.07 | 1.653 | 0.856 | 104.11 | 14.9 |
| 12.1 | 2.05 | 2.09 | 2.26 | 0.11 | 0.02 | -0.03 | 3.00 | 2.77 | 2.92 | 0.05 | 0.02 | 0.06 | 1.693 | 0.856 | 105.01 | 15.2 |
| 12.2 | 2.08 | 2.07 | 1.98 | 0.05 | -0.12 | -0.07 | 2.83 | 2.71 | 2.94 | -0.02 | -0.01 | 0.02 | 1.664 | 0.849 | 105.04 | 14.9 |
| 12.3 | 1.84 | 2.18 | 1.96 | 0.04 | 0.01 | 0.02 | 3.12 | 3.07 | 2.95 | 0.04 | -0.02 | -0.04 | 1.678 | 0.908 | 113.15 | 16.1 |
| 12.4 | 2.01 | 2.00 | 1.99 | 0.10 | 0.03 | -0.01 | 2.95 | 2.96 | 3.18 | 0.09 | -0.02 | -0.04 | 1.678 | 0.902 | 113.42 | 16.0 |
| 12.5 | 1.90 | 2.06 | 1.83 | 0.01 | 0.07 | -0.05 | 3.16 | 3.14 | 3.17 | 0.02 | -0.01 | -0.01 | 1.678 | 0.941 | 119.26 | 16.7 |
| 13.0 | 1.66 | 1.63 | 1.66 | 0.07 | 0.10 | -0.07 | 3.31 | 3.24 | 3.11 | 0.08 | -0.03 | -0.02 | 1.623 | 0.992 | 130.73 | 17.5 |
| 13.5 | 1.09 | 1.22 | 1.36 | 0.01 | -0.04 | 0.03 | 3.38 | 3.50 | 3.29 | 0.05 | 0.08 | -0.07 | 1.553 | 1.091 | 149.30 | 19.4 |
| 14.0 | 0.83 | 0.80 | 0.96 | 0.02 | 0.10 | 0.17 | 3.48 | 3.57 | 3.52 | 0.07 | -0.12 | 0.00 | 1.499 | 1.176 | 166.87 | 21.4 |
| 14.5 | 0.18 | 0.39 | 0.48 | -0.03 | -0.09 | 0.07 | 3.22 | 3.31 | 3.54 | -0.08 | 0.05 | 0.09 | 1.365 | 1.230 | 180.77 | 23.2 |
| 15.0 | -0.11 | -0.16 | 0.04 | -0.01 | -0.11 | -0.09 | 2.84 | 2.94 | 3.04 | -0.03 | 0.05 | -0.01 | 1.196 | 1.230 | 186.95 | 24.5 |
| 15.5 | -0.18 | -0.12 | -0.30 | -0.02 | -0.05 | -0.06 | 2.55 | 2.66 | 2.77 | -0.07 | -0.02 | -0.02 | 1.111 | 1.198 | 188.16 | 24.6 |
| 16.0 | -0.24 | -0.27 | -0.49 | -0.03 | 0.01 | 0.02 | 2.38 | 2.36 | 2.38 | 0.03 | -0.02 | 0.07 | 1.017 | 1.168 | 189.42 | 25.1 |
| 16.5 | -0.22 | -0.36 | -0.49 | -0.03 | -0.05 | -0.02 | 2.26 | 2.19 | 2.14 | -0.02 | -0.03 | -0.03 | 0.967 | 1.136 | 190.05 | 25.1 |
| 17.0 | -0.43 | -0.29 | -0.28 | -0.05 | -0.03 | -0.07 | 1.93 | 1.87 | 1.88 | 0.00 | 0.00 | 0.01 | 0.891 | 1.062 | 183.02 | 24.2 |
| 17.5 | -0.61 | -0.70 | -0.60 | 0.03 | 0.05 | 0.06 | 2.04 | 2.14 | 2.10 | -0.04 | -0.08 | -0.06 | 0.880 | 1.189 | 210.92 | 28.8 |
| 18.0 | -0.85 | -0.68 | -0.77 | 0.01 | 0.02 | 0.03 | 1.55 | 1.54 | 1.48 | 0.02 | 0.00 | -0.05 | 0.685 | 1.113 | 203.06 | 32.8 |
| 18.5 | -0.67 | -0.66 | -0.59 | -0.01 | -0.04 | 0.03 | 1.21 | 1.20 | 1.20 | -0.01 | 0.04 | -0.05 | 0.602 | 1.001 | 187.78 | 32.5 |
| 19.0 | -0.51 | -0.51 | -0.42 | -0.05 | -0.01 | 0.06 | 1.04 | 1.04 | 0.99 | -0.03 | 0.00 | 0.03 | 0.570 | 0.898 | 172.91 | 30.3 |
| 19.5 | -0.43 | -0.41 | -0.34 | 0.00 | -0.03 | 0.01 | 0.94 | 0.92 | 0.89 | -0.01 | -0.04 | 0.00 | 0.551 | 0.834 | 164.84 | 28.9 |
| 20.0 | -0.32 | -0.27 | -0.25 | 0.03 | 0.00 | 0.03 | 0.88 | 0.84 | 0.94 | -0.03 | -0.01 | 0.01 | 0.569 | 0.779 | 157.82 | 25.9 |
| 20.5 | -0.27 | -0.26 | -0.21 | 0.01 | 0.03 | 0.01 | 0.81 | 0.84 | 0.87 | 0.01 | 0.00 | 0.03 | 0.561 | 0.749 | 155.66 | 25.2 |
| 21.0 | -0.28 | -0.27 | -0.24 | 0.01 | 0.01 | -0.03 | 0.69 | 0.78 | 0.81 | -0.01 | 0.02 | 0.03 | 0.522 | 0.731 | 155.49 | 26.9 |
| 21.5 | -0.18 | -0.25 | -0.28 | -0.01 | 0.03 | -0.03 | 0.67 | 0.68 | 0.73 | -0.02 | -0.01 | 0.02 | 0.498 | 0.695 | 151.53 | 26.9 |
| 22.0 | -0.17 | -0.20 | -0.21 | 0.01 | 0.01 | -0.02 | 0.59 | 0.58 | 0.60 | 0.00 | 0.02 | 0.01 | 0.462 | 0.637 | 142.11 | 27.4 |
| 22.5 | -0.16 | -0.16 | -0.15 | 0.01 | 0.00 | 0.01 | 0.52 | 0.51 | 0.48 | 0.00 | 0.02 | -0.02 | 0.429 | 0.585 | 133.38 | 28.1 |
| 23.0 | -0.11 | -0.08 | -0.09 | 0.01 | 0.01 | 0.00 | 0.41 | 0.44 | 0.42 | 0.00 | 0.01 | -0.02 | 0.413 | 0.515 | 120.13 | 27.1 |
| 23.5 | -0.05 | -0.04 | -0.05 | -0.01 | -0.01 | 0.00 | 0.34 | 0.37 | 0.36 | 0.00 | 0.01 | 0.00 | 0.399 | 0.452 | 107.59 | 26.1 |
| 24.0 | 0.02 | 0.02 | 0.00 | 0.00 | 0.00 | -0.01 | 0.33 | 0.32 | 0.32 | -0.01 | 0.00 | -0.01 | 0.411 | 0.392 | 95.35 | 23.4 |
| 24.5 | 0.05 | 0.06 | 0.07 | 0.00 | 0.00 | 0.00 | 0.30 | 0.30 | 0.28 | 0.00 | 0.00 | 0.01 | 0.423 | 0.348 | 86.33 | 21.1 |
| 25.0 | 0.11 | 0.09 | 0.10 | 0.00 | 0.00 | 0.01 | 0.25 | 0.27 | 0.26 | -0.01 | 0.00 | 0.00 | 0.434 | 0.299 | 75.71 | 19.1 |

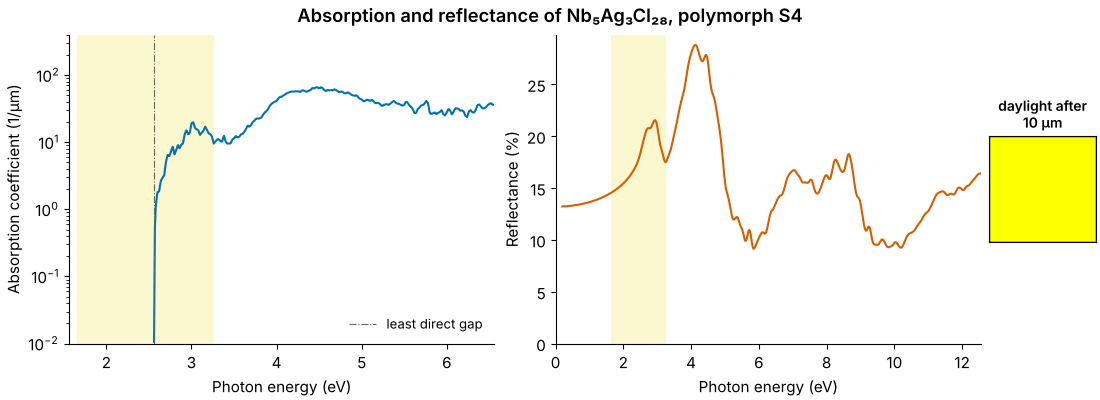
The absorption coefficient of the mean permittivity (left), and the reflectance face on as a mean over polarisations, smoothed by 0.05 eV (middle), moved up by 0.89 eV to HSE06's gap. Yellow marks the visible range. The square is the colour of daylight after 10 µm of the crystal, with no loss to reflection.

Daylight that has passed 10 µm of the crystal has the CIELAB coordinates L* 99, a* -27, b* 100, which is yellow. With no shift it has L* 0, a* 0, b* 0, which is black. Daylight and the eye are the CIE's standards, D65 and the observer of 1931.

These are the most prominent peaks of the mean ε₂ between bands below 13 eV, after smoothing by 0.1 eV. The shares are those of the transitions within 0.25 eV of each, by the shells on which they start and end.

| Energy (eV) | ε₂ | Largest shares |
| --- | --- | --- |
| 3.04 | 2.38 | Ag d → Nb d 51%, Cl p → Nb d 29% and Ag d → Cl p 10% |
| 4.16 | 6.40 | Cl p → Nb d 54%, Ag d → Nb d 25% and Cl p → Cl p 11% |
| 8.26 | 3.29 | Cl p → Nb d 45%, Cl p → Cl p 15% and Ag d → Nb d 14% |

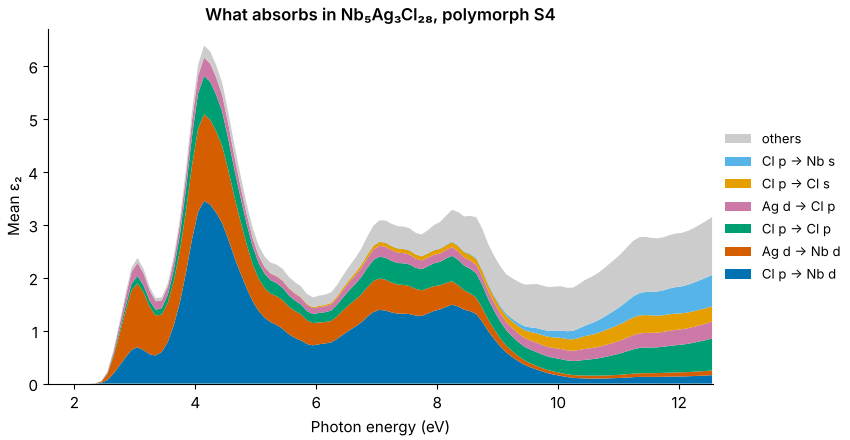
The mean ε₂, moved up by 0.89 eV to HSE06's gap, smoothed by 0.1 eV and split by the shells on which its transitions start and end. The shares are those at the coarser mesh's points, by the states' weights in the atoms' spheres.

#### Energy loss and films

A fast electron loses energy in proportion to −Im(1/ε), which peaks at a plasmon, where ε₁ passes through zero. A peak at which ε₁ stays far from zero comes from transitions between bands, and the main plasmon can lie above the range shown. Local fields, which are left out, move such peaks, and transitions above 30 eV count here only by their static part. The curve is highest near the end of its range, and isn't reliable there, since local fields can damp such a rise strongly and the calculated bands are running out.

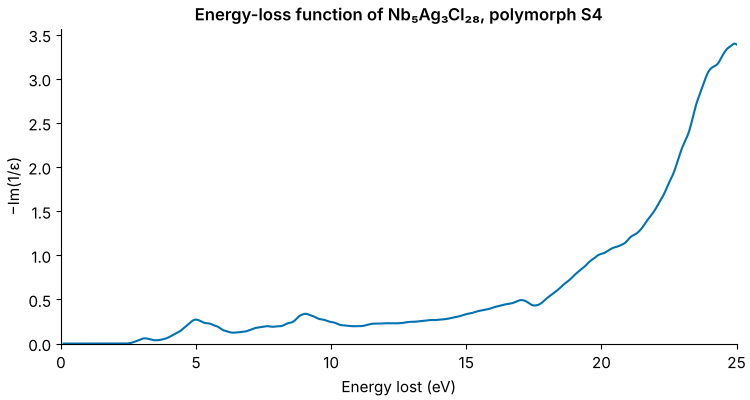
The loss function of the mean permittivity, as fast electrons would see it at small angles, moved up by 0.89 eV to HSE06's gap, smoothed by 0.1 eV.

A free-standing film of thickness d passes the share |(1 − r²) e^(iδ) / (1 − r² e^(2iδ))|² of the light, with r = (√ε − 1)/(√ε + 1) and δ = 2π √ε d/λ. The table gives it in %, for the mean permittivity.

| Wavelength (nm) | 50 nm | 200 nm | 1000 nm |
| --- | --- | --- | --- |
| 193 | 17.3 | 0.1 | 0.0 |
| 248 | 11.3 | 0.0 | 0.0 |
| 355 | 37.1 | 7.2 | 0.0 |
| 405 | 28.7 | 3.0 | 0.0 |
| 486 | 46.3 | 89.9 | 46.2 |
| 589 | 55.7 | 54.3 | 88.7 |
| 656 | 60.3 | 57.6 | 96.0 |
| 1064 | 78.8 | 82.5 | 92.9 |
| 1550 | 88.5 | 58.9 | 78.4 |
| 2500 | 95.2 | 64.5 | 70.3 |

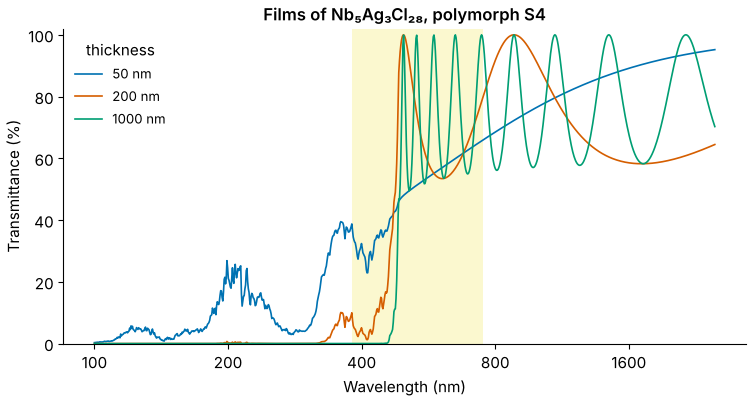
The transmittance of free-standing films of fine grains, with their interference fringes, moved up by 0.89 eV to HSE06's gap. Yellow marks the visible range.

#### Refractive index

Under the gap the principal indices are the roots of the tensor's eigenvalues, and the birefringence is the greatest less the least. The lattice's part, which lowers the index in the infrared, is left out.

| Wavelength (nm) | Least | Middle | Greatest | Mean | Birefringence |
| --- | --- | --- | --- | --- | --- |
| 589 | 2.265 | 2.326 | 2.367 | 2.319 | 0.102 |
| 656 | 2.223 | 2.277 | 2.316 | 2.272 | 0.093 |
| 1064 | 2.144 | 2.185 | 2.220 | 2.183 | 0.076 |
| 1550 | 2.123 | 2.162 | 2.196 | 2.160 | 0.072 |
| 2500 | 2.113 | 2.150 | 2.183 | 2.149 | 0.070 |
| 5000 | 2.108 | 2.145 | 2.177 | 2.143 | 0.069 |

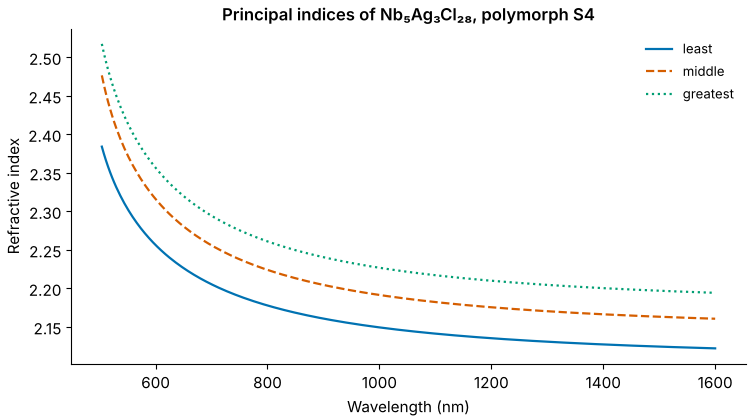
The three principal refractive indices where the crystal doesn't absorb by direct transitions, moved up by 0.89 eV to HSE06's gap. The lattice's part is left out.

Up to 1.92 eV the mean permittivity fits Sellmeier's form n² = 2.9765 + 1.6107 λ²/(λ² − 0.11349), with λ in µm, and misses by 4.2e-04 as a root mean square. From it come the group index, n − λ dn/dλ, and the dispersion of the group velocity, λ³/(2πc²) d²n/dλ². The lattice's part, which turns the dispersion negative in the infrared, is left out.

| Wavelength (nm) | Index | Group index | Dispersion (fs²/mm) |
| --- | --- | --- | --- |
| 656 | 2.272 | 2.617 | 1715 |
| 1064 | 2.183 | 2.275 | 586 |
| 1550 | 2.160 | 2.199 | 339 |
| 2500 | 2.149 | 2.163 | 192 |

#### Excitons

The gap is indirect, so this is the exciton between the two band edges, and not the one that light makes directly. The band structure's run gave the edges' curvatures along x, y and z, as inverse masses in units of the free electron's: 0.441, 0.241, 0.042 for holes and 0.220, 0.105, 0.010 for electrons. Their means are 0.241 and 0.112, so the reduced mass is μ = 1/(0.241 + 0.112) = 2.833. With the electronic permittivity ε = 4.59, the hydrogen model binds an exciton by 13.606 eV × μ/ε² = 1832 meV, at a radius of 0.529 Å × ε/μ = 0.9 Å. That radius is under 8 Å, the least at which the model is trusted here, so the number only says that the exciton is tightly bound.

#### As a solar absorber

A film of thickness d with a mirror behind it absorbs the share 1 − exp(−2αd) of each energy in the standard spectrum AM1.5G (ASTM G173, 1000 W/m²), which gives its short-circuit current J. Its dark current is taken as the emission of a perfect absorber with its gap of 2.5429 eV, without spin–orbit coupling, at 300 K: J₀ = 2πq (kT)³ (x² + 2x + 2) exp(−x)/(h³c²) = 5.16e-37 mA/cm², with q the electron's charge and x the gap over kT. So a weak edge lowers the current, and isn't allowed to raise the open-circuit voltage, V = kT ln(J/J₀ + 1)/q. The efficiency is the greatest power on the diode's curve, J × V × the fill factor, over the sunlight's. All the sunlight above the gap would give 5.7 mA/cm² and 11.7%, which is Shockley and Queisser's limit. Defects, reflection and transport are left out.

| Thickness (nm) | J (mA/cm²) | Share of the light above the gap (%) | V (V) | Fill factor | Efficiency (%) |
| --- | --- | --- | --- | --- | --- |
| 50 | 2.94 | 52 | 2.188 | 0.936 | 6.0 |
| 100 | 3.99 | 70 | 2.196 | 0.937 | 8.2 |
| 200 | 4.72 | 83 | 2.200 | 0.937 | 9.7 |
| 500 | 5.21 | 92 | 2.203 | 0.937 | 10.8 |
| 1000 | 5.38 | 95 | 2.204 | 0.937 | 11.1 |
| 2000 | 5.45 | 96 | 2.204 | 0.937 | 11.2 |
| 5000 | 5.48 | 96 | 2.204 | 0.937 | 11.3 |

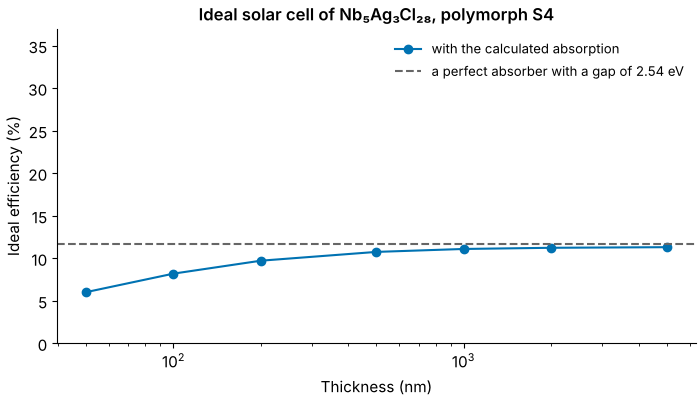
An ideal solar cell's efficiency against the film's thickness, with two passes of the light and a perfect absorber's dark current.

#### Error bars

Each value was found again from the coarser mesh's spectrum, and with the gap raised by its own error bar. Its error bar is the root of the sum of the two changes' squares. That covers the sampling of the Brillouin zone alone, and not along a₃, where both meshes have the same count. The last column has each value with r²SCAN+rVV10's own gap, and so shows how much it hangs on the functional. Neither covers excitons, local fields or the lattice's motion.

|  | Finer mesh | Coarser mesh | Gap raised by its error bar | ± | With no shift |
| --- | --- | --- | --- | --- | --- |
| Mean electronic permittivity after the shift | 4.587 | 4.596 | 4.586 | 0.009 | 5.230 |
| Least principal permittivity | 4.436 | 4.437 | 4.436 | 0.000 | 5.025 |
| Greatest principal permittivity | 4.732 | 4.747 | 4.732 | 0.014 | 5.425 |
| Mean index at 589 nm | 2.3194 | 2.3221 | 2.3192 | 0.0027 | – |
| Birefringence at 589 nm without local fields | 0.1023 | 0.1070 | 0.1022 | 0.0048 | – |
| Energy at which absorption first reaches 1 per µm (eV) | 2.579 | 2.578 | 2.579 | 0.001 | 1.694 |
| Absorption 0.5 eV above the least direct gap (1/µm) | 15.60 | 14.03 | 15.59 | 1.57 | 10.81 |
| Absorption 1 eV above the least direct gap (1/µm) | 11.99 | 13.37 | 11.99 | 1.38 | 8.84 |
| Ideal solar efficiency of a 500 nm film (%) | 10.75 | 10.81 | 10.75 | 0.06 | 27.67 |
| Ideal solar efficiency of a 2 µm film (%) | 11.24 | 11.25 | 11.24 | 0.01 | 28.99 |
| Solar limit of a perfect absorber with the same gap (%) | 11.74 | 11.74 | 11.73 | 0.01 | 29.98 |
| Reflectance at 589 nm (%) | 15.80 | 15.84 | 15.79 | 0.04 | 22.98 |

The error bar of HSE06's gaps is the 0.0004 eV between its two meshes, and covers the mesh alone.

#### Limits

The shift rests on HSE06. Another hybrid can give another gap, which the error bars don't cover.

The exciton's radius is too small for the hydrogen model, so its binding is only a rough size.

Local fields differ between the axes, so they can change the birefringence by far more than its error bar here. A self-consistent response to a field includes them, and this spectrum doesn't.



Further known sources of error: the limited number of empty bands.

## Carrier masses of Nb5Ag3Cl28 (S4)

The bands are VASP's, in r²SCAN, with a Hubbard U where the polymorph has one.

The values are those of state S4, which stands for the polymorph.

### The bands

The cell, in Å, is the one relaxed in r²SCAN+rVV10, with 36 atoms. Tensors below are in its Cartesian frame, directions in square brackets are the nearest short multiples of its vectors, within 8°, and k-points are fractions of its reciprocal vectors.

```
    6.3024    -0.0293     0.0008
   -3.1656    10.7342     0.0195
   -0.0706    -0.0345    13.5538
```

The density was found in r²SCAN without spin–orbit coupling, in VASP, with plane waves to 500 eV on a 4×3×2 mesh. rVV10, which serves the forces, is left out.

VASP printed these iterations, with the energy, its change and the residuals:

```
       N       E                     dE             d eps       ncg     rms          rms(c)
DAV:   1    -0.406466066840E+03   -0.40647E+03   -0.10612E+01  7320   0.144E+01    0.361E+01
DAV:   2    -0.406258607059E+03    0.20746E+00   -0.94548E-01  7880   0.590E+00    0.171E+01
DAV:   3    -0.406293344651E+03   -0.34738E-01   -0.29388E-01  7640   0.346E+00    0.385E+00
DAV:   4    -0.406202002738E+03    0.91342E-01   -0.12589E-01  7752   0.196E+00    0.310E+00
DAV:   5    -0.406206235283E+03   -0.42325E-02   -0.28580E-02  7320   0.830E-01    0.200E+00
DAV:   6    -0.406207168621E+03   -0.93334E-03   -0.51307E-03  8048   0.291E-01    0.709E-01
DAV:   7    -0.406207198721E+03   -0.30100E-04   -0.11654E-03  7592   0.193E-01    0.745E-01
DAV:   8    -0.406207035346E+03    0.16337E-03   -0.33244E-04  5808   0.111E-01    0.360E-01
DAV:   9    -0.406207010118E+03    0.25228E-04   -0.14705E-04  3648   0.601E-02    0.131E-01
DAV:  10    -0.406207008663E+03    0.14551E-05   -0.22830E-04  3856   0.554E-02    0.781E-02
DAV:  11    -0.406207011572E+03   -0.29090E-05   -0.55033E-05  3008   0.531E-02
   1 F= -.40620701E+03 E0= -.40620701E+03  d E =-.125647E-19
```

Transport needs the bands' slopes within a few kT of each edge, which a uniform mesh smooths over where a valley is narrow. So the levels were found on an 8×4×4 mesh. No band bends sharply enough near an edge to need a finer spacing there. The mesh has 68 distinct k-points. 19 valence and 15 conduction bands come within 1.2 eV of the edges, and BoltzTraP2 fitted each by a Fourier series that reaches 100 Å in real space. The density, the levels and the fit took 7970 s on 16 CPUs (Intel Xeon).

These are the levels in eV that VASP returned at those k-points, beginning with the nearest to either edge. V1 is the highest valence level and C1 the lowest conduction level.

| k | V3 | V2 | V1 | C1 | C2 | C3 |
| --- | --- | --- | --- | --- | --- | --- |
| (0, 0.5, 0) | 1.2592 | 1.4013 | 1.4842 | 3.1547 | 3.2024 | 3.2979 |
| (0.5, 0, 0.5) | 1.3785 | 1.4092 | 1.4676 | 3.1393 | 3.1582 | 3.2955 |
| (0.5, 0, 0.25) | 1.3788 | 1.4094 | 1.4646 | 3.1394 | 3.1563 | 3.2868 |
| (0.5, 0, 0) | 1.3794 | 1.4096 | 1.4614 | 3.1399 | 3.1541 | 3.2810 |
| (0, 0.5, 0.25) | 1.2620 | 1.4046 | 1.4822 | 3.1576 | 3.2029 | 3.2884 |
| (0, 0.5, 0.5) | 1.2651 | 1.4074 | 1.4802 | 3.1606 | 3.2038 | 3.2849 |
| (0.375, 0, 0.25) | 1.3512 | 1.4064 | 1.4566 | 3.1462 | 3.1930 | 3.2987 |
| (0.5, 0.25, −0.25) | 1.3614 | 1.4052 | 1.4641 | 3.1464 | 3.1636 | 3.2768 |
| (0.375, 0, 0) | 1.3475 | 1.4069 | 1.4537 | 3.1467 | 3.1916 | 3.2896 |
| (0.5, 0.25, 0.5) | 1.3616 | 1.4043 | 1.4672 | 3.1470 | 3.1682 | 3.2978 |
| (0.375, 0.25, −0.25) | 1.3320 | 1.3924 | 1.4579 | 3.1471 | 3.1878 | 3.2890 |
| (0.375, 0, 0.5) | 1.3474 | 1.4060 | 1.4587 | 3.1485 | 3.1948 | 3.3059 |
| (0.375, 0, −0.25) | 1.3433 | 1.4066 | 1.4559 | 3.1488 | 3.1936 | 3.2926 |
| (0.375, 0.25, 0) | 1.3355 | 1.3926 | 1.4577 | 3.1492 | 3.1846 | 3.2751 |
| (0.375, 0.25, 0.5) | 1.3358 | 1.3928 | 1.4592 | 3.1493 | 3.1962 | 3.3100 |
| (0.25, 0.25, 0) | 1.2807 | 1.4034 | 1.4487 | 3.1501 | 3.2471 | 3.2830 |
| (0.375, 0.25, 0.25) | 1.3388 | 1.3930 | 1.4593 | 3.1509 | 3.1932 | 3.2851 |
| (0.5, 0.25, 0.25) | 1.3612 | 1.4044 | 1.4657 | 3.1529 | 3.1668 | 3.2750 |
| (0.25, 0.25, −0.25) | 1.2782 | 1.4046 | 1.4480 | 3.1530 | 3.2610 | 3.2885 |
| (0.5, 0.5, 0.5) | 1.3455 | 1.4004 | 1.4671 | 3.1535 | 3.1792 | 3.3044 |
| (0.25, 0.25, 0.25) | 1.2840 | 1.4108 | 1.4438 | 3.1536 | 3.2533 | 3.2836 |
| (0.125, 0.25, 0) | 1.2591 | 1.4086 | 1.4634 | 3.1543 | 3.2328 | 3.2924 |
| (0.5, 0.25, 0) | 1.3614 | 1.4052 | 1.4626 | 3.1545 | 3.1599 | 3.2628 |
| (0, 0.25, 0) | 1.2554 | 1.4050 | 1.4681 | 3.1596 | 3.2042 | 3.2983 |
| (0.5, 0.5, 0.25) | 1.3437 | 1.4009 | 1.4655 | 3.1551 | 3.1789 | 3.2929 |
| (0, 0.25, −0.25) | 1.2599 | 1.4076 | 1.4676 | 3.1621 | 3.2040 | 3.2971 |
| (0.5, 0.5, 0) | 1.3423 | 1.4013 | 1.4639 | 3.1559 | 3.1790 | 3.2795 |
| (0.25, 0.25, 0.5) | 1.2821 | 1.4122 | 1.4424 | 3.1566 | 3.2728 | 3.2890 |
| (0.125, 0.5, 0) | 1.2614 | 1.4012 | 1.4586 | 3.1574 | 3.2294 | 3.2886 |
| (0, 0.25, 0.25) | 1.2579 | 1.4076 | 1.4655 | 3.1651 | 3.2028 | 3.2777 |
| (0, 0.25, 0.5) | 1.2624 | 1.4098 | 1.4648 | 3.1675 | 3.2031 | 3.2757 |
| (0.125, 0.25, 0.25) | 1.2629 | 1.4128 | 1.4593 | 3.1585 | 3.2309 | 3.2777 |
| (0.125, 0.25, −0.25) | 1.2596 | 1.4118 | 1.4622 | 3.1587 | 3.2327 | 3.3200 |
| (0.25, 0, 0) | 1.2857 | 1.4097 | 1.4389 | 3.1593 | 3.2677 | 3.2868 |
| (0.25, 0, 0.25) | 1.2886 | 1.4170 | 1.4349 | 3.1594 | 3.2664 | 3.2967 |
| (0.125, 0.5, −0.25) | 1.2621 | 1.4057 | 1.4553 | 3.1598 | 3.2322 | 3.3051 |
| (0.25, 0, 0.5) | 1.2839 | 1.4144 | 1.4374 | 3.1606 | 3.2769 | 3.3010 |
| (0.25, 0, −0.25) | 1.2801 | 1.4083 | 1.4407 | 3.1606 | 3.2781 | 3.2873 |
| (0.125, 0.5, 0.25) | 1.2668 | 1.4055 | 1.4557 | 3.1620 | 3.2285 | 3.2818 |
| (0, 0, 0.5) | 1.2570 | 1.4107 | 1.4513 | 3.1621 | 3.2138 | 3.2880 |
| (0.125, 0.25, 0.5) | 1.2641 | 1.4160 | 1.4576 | 3.1631 | 3.2313 | 3.2932 |
| (0.25, 0.5, 0) | 1.2779 | 1.3837 | 1.4412 | 3.1641 | 3.2533 | 3.2689 |
| (0.125, 0.5, 0.5) | 1.2676 | 1.4099 | 1.4518 | 3.1643 | 3.2321 | 3.2928 |
| (0.25, 0.5, −0.25) | 1.2756 | 1.3854 | 1.4393 | 3.1646 | 3.2607 | 3.2723 |
| (0.375, 0.5, −0.25) | 1.3229 | 1.3778 | 1.4559 | 3.1646 | 3.1969 | 3.2905 |
| (0.125, 0, 0.5) | 1.2625 | 1.4126 | 1.4412 | 3.1654 | 3.2408 | 3.2993 |
| (0.375, 0.5, 0.25) | 1.3291 | 1.3782 | 1.4572 | 3.1741 | 3.1945 | 3.2977 |
| (0.375, 0.5, 0.5) | 1.3284 | 1.3783 | 1.4568 | 3.1683 | 3.1978 | 3.3089 |
| (0.125, 0, −0.25) | 1.2567 | 1.4085 | 1.4442 | 3.1669 | 3.2327 | 3.2995 |
| (0.375, −0.25, 0.5) | 1.3405 | 1.3889 | 1.4562 | 3.1688 | 3.1965 | 3.2973 |
| (0.375, 0.5, 0) | 1.3241 | 1.3779 | 1.4560 | 3.1694 | 3.1943 | 3.2800 |
| (0, 0, 0.25) | 1.2533 | 1.4096 | 1.4523 | 3.1674 | 3.2080 | 3.2818 |
| (0.375, −0.25, 0.25) | 1.3431 | 1.3898 | 1.4546 | 3.1678 | 3.1955 | 3.2921 |
| (0.125, 0, 0.25) | 1.2623 | 1.4134 | 1.4412 | 3.1688 | 3.2379 | 3.2865 |
| (0.25, 0.5, 0.25) | 1.2839 | 1.3905 | 1.4377 | 3.1689 | 3.2582 | 3.2820 |
| (0.375, −0.25, 0) | 1.3375 | 1.3902 | 1.4522 | 3.1689 | 3.1989 | 3.2814 |
| (0.375, −0.25, −0.25) | 1.3348 | 1.3892 | 1.4542 | 3.1701 | 3.2001 | 3.2864 |
| (0.25, 0.5, 0.5) | 1.2817 | 1.3930 | 1.4347 | 3.1691 | 3.2658 | 3.2906 |
| (0, 0, 0) | 1.2493 | 1.4083 | 1.4530 | 3.1749 | 3.1991 | 3.2767 |
| (0.125, 0, 0) | 1.2569 | 1.4089 | 1.4442 | 3.1702 | 3.2290 | 3.2906 |
| (0.125, −0.25, 0) | 1.2593 | 1.4025 | 1.4376 | 3.1704 | 3.2252 | 3.2993 |
| (0.125, −0.25, 0.25) | 1.2661 | 1.4073 | 1.4355 | 3.1711 | 3.2304 | 3.2932 |
| (0.125, −0.25, 0.5) | 1.2663 | 1.4090 | 1.4321 | 3.1735 | 3.2311 | 3.2864 |
| (0.125, −0.25, −0.25) | 1.2597 | 1.4040 | 1.4348 | 3.1736 | 3.2238 | 3.2973 |
| (0.25, −0.25, 0.5) | 1.2804 | 1.3950 | 1.4293 | 3.1751 | 3.2719 | 3.2863 |
| (0.25, −0.25, 0) | 1.2787 | 1.3893 | 1.4317 | 3.1754 | 3.2682 | 3.2770 |
| (0.25, −0.25, 0.25) | 1.2845 | 1.3959 | 1.4297 | 3.1754 | 3.2701 | 3.2898 |
| (0.25, −0.25, −0.25) | 1.2742 | 1.3883 | 1.4318 | 3.1754 | 3.2656 | 3.2805 |

BoltzTraP2 returned 1.4842 eV for the valence band's top and 3.1390 eV for the conduction band's bottom. Their difference is a gap of 1.655 eV, against 1.648 eV in the run that relaxed the cell, which had rVV10 and other settings. The gap is left as it is, with no hybrid's correction.

A series can swing between its points, so 40 further k-points beside the edges were calculated and kept out of the fit:

| k | V1 calculated | V1 fitted | C1 calculated | C1 fitted |
| --- | --- | --- | --- | --- |
| (0.009, 0.243, 0.011) | 1.4684 | 1.4685 | 3.1596 | 3.1595 |
| (0.006, 0.289, −0.028) | 1.4729 | 1.4729 | 3.1573 | 3.1571 |
| (−0.024, 0.274, 0.071) | 1.4660 | 1.4654 | 3.1605 | 3.1612 |
| (−0.044, 0.352, −0.057) | 1.4700 | 1.4690 | 3.1586 | 3.1583 |
| (0.009, 0.243, −0.239) | 1.4680 | 1.4683 | 3.1615 | 3.1616 |
| (0.006, 0.289, −0.278) | 1.4717 | 1.4717 | 3.1627 | 3.1615 |
| (−0.024, 0.274, −0.179) | 1.4665 | 1.4660 | 3.1615 | 3.1614 |
| (−0.044, 0.352, −0.307) | 1.4681 | 1.4668 | 3.1652 | 3.1634 |
| (0.009, 0.493, 0.011) | 1.4841 | 1.4841 | 3.1547 | 3.1547 |
| (0.006, −0.461, −0.028) | 1.4834 | 1.4832 | 3.1547 | 3.1549 |
| (−0.024, −0.476, 0.071) | 1.4832 | 1.4830 | 3.1551 | 3.1548 |
| (−0.044, −0.398, −0.057) | 1.4805 | 1.4803 | 3.1540 | 3.1545 |
| (0.009, 0.493, 0.261) | 1.4820 | 1.4819 | 3.1578 | 3.1579 |
| (0.006, −0.461, 0.222) | 1.4821 | 1.4819 | 3.1583 | 3.1572 |
| (−0.024, −0.476, 0.321) | 1.4805 | 1.4802 | 3.1592 | 3.1589 |
| (−0.044, −0.398, 0.193) | 1.4798 | 1.4796 | 3.1579 | 3.1562 |
| (0.009, 0.493, −0.489) | 1.4801 | 1.4800 | 3.1606 | 3.1606 |
| (0.006, −0.461, 0.472) | 1.4795 | 1.4794 | 3.1612 | 3.1610 |
| (−0.024, −0.476, −0.429) | 1.4794 | 1.4792 | 3.1603 | 3.1606 |
| (−0.044, −0.398, 0.443) | 1.4768 | 1.4764 | 3.1623 | 3.1615 |
| (0.384, −0.007, 0.011) | 1.4547 | 1.4547 | 3.1462 | 3.1463 |
| (0.381, 0.039, −0.028) | 1.4551 | 1.4551 | 3.1446 | 3.1442 |
| (0.351, 0.024, 0.071) | 1.4513 | 1.4512 | 3.1473 | 3.1470 |
| (0.331, 0.102, −0.057) | 1.4512 | 1.4509 | 3.1469 | 3.1461 |
| (0.384, −0.007, 0.261) | 1.4580 | 1.4580 | 3.1458 | 3.1457 |
| (0.381, 0.039, 0.222) | 1.4575 | 1.4577 | 3.1441 | 3.1439 |
| (0.351, 0.024, 0.321) | 1.4543 | 1.4536 | 3.1480 | 3.1481 |
| (0.331, 0.102, 0.193) | 1.4513 | 1.4505 | 3.1469 | 3.1464 |
| (−0.491, −0.007, 0.011) | 1.4614 | 1.4614 | 3.1400 | 3.1399 |
| (−0.494, 0.039, −0.028) | 1.4615 | 1.4615 | 3.1406 | 3.1405 |
| (0.476, 0.024, 0.071) | 1.4616 | 1.4617 | 3.1398 | 3.1400 |
| (0.456, 0.102, −0.057) | 1.4610 | 1.4612 | 3.1420 | 3.1414 |
| (−0.491, −0.007, 0.261) | 1.4647 | 1.4646 | 3.1396 | 3.1394 |
| (−0.494, 0.039, 0.222) | 1.4642 | 1.4641 | 3.1402 | 3.1407 |
| (0.476, 0.024, 0.321) | 1.4659 | 1.4660 | 3.1393 | 3.1395 |
| (0.456, 0.102, 0.193) | 1.4634 | 1.4639 | 3.1407 | 3.1419 |
| (−0.491, −0.007, −0.489) | 1.4676 | 1.4676 | 3.1393 | 3.1393 |
| (−0.494, 0.039, 0.472) | 1.4676 | 1.4675 | 3.1398 | 3.1398 |
| (0.476, 0.024, −0.429) | 1.4669 | 1.4669 | 3.1397 | 3.1395 |
| (0.456, 0.102, 0.443) | 1.4665 | 1.4669 | 3.1403 | 3.1406 |

Over all the bands, weighted by how near each level is to its edge, the root mean square miss is 1.0 meV. The series doesn't overshoot the calculated edges.

### Valleys and band edges

A valley is a minimum of a band's distance from the gap. Minima with a barrier of under 15 meV between them count as one valley, which is placed at a point of symmetry if it holds one, and its depth is that of its lowest point. These lie within 0.3 eV of their edge. Copies are those that symmetry makes, less any that are joined in that way, and more copies or bands hold more carriers at the same energy.

| Carriers | k | Depth (eV) | Copies | Bands |
| --- | --- | --- | --- | --- |
| holes | (0, 0.5, 0) | 0.000 | 1 | 1 |
| holes | (0.5, 0, 0.5) | 0.017 | 1 | 1 |
| holes | (0, 0, 0.5) | 0.063 | 1 | 1 |
| holes | (0.5, 0, 0) | 0.105 | 1 | 1 |
| holes | (0.5, 0, 0.5) | 0.218 | 1 | 1 |
| electrons | (0.5, 0, 0.5) | 0.000 | 1 | 1 |
| electrons | (0.5, 0, 0) | 0.015 | 1 | 1 |
| electrons | (0, 0, 0) | 0.060 | 1 | 1 |
| electrons | (0.483, 0.25, 0) | 0.124 | 2 | 1 |
| electrons | (0.5, 0, 0) | 0.161 | 1 | 1 |
| electrons | (0.5, 0, 0.5) | 0.184 | 1 | 1 |
| electrons | (−0.433, −0.25, −0.444) | 0.225 | 1 | 1 |
| electrons | (0.5, 0.5, 0.5) | 0.266 | 1 | 1 |
| electrons | (0, 0.5, 0.5) | 0.272 | 1 | 1 |

The highest valence band is 0.05 eV wide among the calculated points, and the lowest conduction band 0.04 eV.

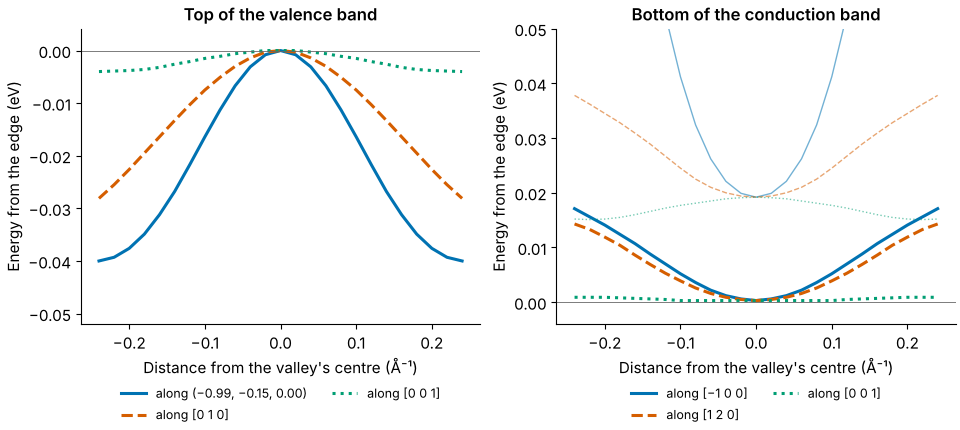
The interpolated bands of Nb5Ag3Cl28 (S4) near each edge, in r²SCAN, along the three principal axes of that side's conductivity. Thick lines are the band at the edge, and thin ones any of the next three that come into view. The two panels have their own scales.

The band at the holes' edge, in eV from that edge, through k = (0, 0.5, 0):

| Distance (Å⁻¹) | Along (−0.99, −0.15, 0.00) | Along [0 1 0] | Along [0 0 1] |
| --- | --- | --- | --- |
| −0.24 | −0.0400 | −0.0281 | −0.0040 |
| −0.22 | −0.0393 | −0.0255 | −0.0039 |
| −0.20 | −0.0376 | −0.0226 | −0.0038 |
| −0.18 | −0.0349 | −0.0195 | −0.0036 |
| −0.16 | −0.0312 | −0.0164 | −0.0032 |
| −0.14 | −0.0268 | −0.0133 | −0.0026 |
| −0.12 | −0.0217 | −0.0103 | −0.0021 |
| −0.10 | −0.0164 | −0.0075 | −0.0015 |
| −0.08 | −0.0113 | −0.0051 | −0.0011 |
| −0.06 | −0.0067 | −0.0030 | −0.0006 |
| −0.04 | −0.0031 | −0.0014 | −0.0003 |
| −0.02 | −0.0008 | −0.0003 | 0.0000 |
| 0.00 | 0.0000 | 0.0000 | 0.0000 |
| 0.02 | −0.0008 | −0.0003 | 0.0000 |
| 0.04 | −0.0031 | −0.0014 | −0.0003 |
| 0.06 | −0.0067 | −0.0030 | −0.0006 |
| 0.08 | −0.0113 | −0.0051 | −0.0011 |
| 0.10 | −0.0164 | −0.0075 | −0.0015 |
| 0.12 | −0.0217 | −0.0103 | −0.0021 |
| 0.14 | −0.0268 | −0.0133 | −0.0026 |
| 0.16 | −0.0312 | −0.0164 | −0.0032 |
| 0.18 | −0.0349 | −0.0195 | −0.0036 |
| 0.20 | −0.0376 | −0.0226 | −0.0038 |
| 0.22 | −0.0393 | −0.0255 | −0.0039 |
| 0.24 | −0.0400 | −0.0281 | −0.0040 |

Its rise is its mean move away from the gap at ±0.04 Å⁻¹, and a parabola has m/mₑ = 3.81 eV Å² × k² over that rise. These masses are the fitted series' at this one point, and the next section's average over all the warm carriers. A rise that is smaller than the fit's miss of 1.0 meV gives only a rough one.

| Along | Rise (meV) | Mass (mₑ) |
| --- | --- | --- |
| (−0.99, −0.15, 0.00) | 3.10 | 2.0 |
| [0 1 0] | 1.40 | 4.4 |
| [0 0 1] | 0.30 | 20 |

The band at the electrons' edge, in eV from that edge, through k = (0.5, 0, 0.5):

| Distance (Å⁻¹) | Along [−1 0 0] | Along [1 2 0] | Along [0 0 1] |
| --- | --- | --- | --- |
| −0.24 | 0.0171 | 0.0143 | 0.0009 |
| −0.22 | 0.0156 | 0.0133 | 0.0009 |
| −0.20 | 0.0141 | 0.0119 | 0.0009 |
| −0.18 | 0.0124 | 0.0104 | 0.0008 |
| −0.16 | 0.0107 | 0.0086 | 0.0007 |
| −0.14 | 0.0088 | 0.0069 | 0.0006 |
| −0.12 | 0.0070 | 0.0053 | 0.0005 |
| −0.10 | 0.0052 | 0.0039 | 0.0003 |
| −0.08 | 0.0036 | 0.0026 | 0.0003 |
| −0.06 | 0.0022 | 0.0016 | 0.0003 |
| −0.04 | 0.0012 | 0.0009 | 0.0003 |
| −0.02 | 0.0006 | 0.0005 | 0.0003 |
| 0.00 | 0.0003 | 0.0003 | 0.0003 |
| 0.02 | 0.0006 | 0.0005 | 0.0003 |
| 0.04 | 0.0012 | 0.0009 | 0.0003 |
| 0.06 | 0.0022 | 0.0016 | 0.0003 |
| 0.08 | 0.0036 | 0.0026 | 0.0003 |
| 0.10 | 0.0052 | 0.0039 | 0.0003 |
| 0.12 | 0.0070 | 0.0053 | 0.0005 |
| 0.14 | 0.0088 | 0.0069 | 0.0006 |
| 0.16 | 0.0107 | 0.0086 | 0.0007 |
| 0.18 | 0.0124 | 0.0104 | 0.0008 |
| 0.20 | 0.0141 | 0.0119 | 0.0009 |
| 0.22 | 0.0156 | 0.0133 | 0.0009 |
| 0.24 | 0.0171 | 0.0143 | 0.0009 |

Its rises and masses are found in the same way. A rise that is smaller than the fit's miss gives only a rough mass.

| Along | Rise (meV) | Mass (mₑ) |
| --- | --- | --- |
| [−1 0 0] | 0.90 | 6.8 |
| [1 2 0] | 0.60 | 10 |
| [0 0 1] | 0.00 | flat |

### Effective masses

The mass that counts for conduction averages over every valley and band that the carriers occupy. With one time τ between collisions, σ = ne²τ/m, so the calculated σ/τ and n give the tensor 1/m without any knowledge of τ.

For holes at 300 K, BoltzTraP2 returned these densities and conductivities, with σ/τ in 10¹⁶ S/(m s):

| Fermi level into the band (eV) | Holes per cm³ | xx | xy | xz | yy | yz | zz |
| --- | --- | --- | --- | --- | --- | --- | --- |
| −0.290 | 1.09×10¹⁶ | 0.0027 | 0.0003 | 0.0000 | 0.0009 | 0.0000 | 0.0001 |
| −0.270 | 2.36×10¹⁶ | 0.0058 | 0.0006 | 0.0000 | 0.0019 | 0.0000 | 0.0002 |
| −0.250 | 5.12×10¹⁶ | 0.0127 | 0.0014 | 0.0000 | 0.0041 | 0.0000 | 0.0004 |
| −0.230 | 1.11×10¹⁷ | 0.0274 | 0.0030 | 0.0001 | 0.0088 | −0.0001 | 0.0009 |
| −0.210 | 2.41×10¹⁷ | 0.0595 | 0.0065 | 0.0002 | 0.0191 | −0.0001 | 0.0020 |
| −0.190 | 5.22×10¹⁷ | 0.1289 | 0.0140 | 0.0004 | 0.0413 | −0.0003 | 0.0044 |
| −0.170 | 1.13×10¹⁸ | 0.2793 | 0.0304 | 0.0009 | 0.0895 | −0.0007 | 0.0095 |
| −0.150 | 2.45×10¹⁸ | 0.6046 | 0.0658 | 0.0019 | 0.1938 | −0.0014 | 0.0205 |
| −0.130 | 5.30×10¹⁸ | 1.3074 | 0.1422 | 0.0040 | 0.4189 | −0.0031 | 0.0443 |
| −0.110 | 1.15×10¹⁹ | 2.8189 | 0.3060 | 0.0087 | 0.9030 | −0.0067 | 0.0955 |
| −0.090 | 2.47×10¹⁹ | 6.0406 | 0.6526 | 0.0189 | 1.9342 | −0.0142 | 0.2050 |
| −0.070 | 5.29×10¹⁹ | 12.7776 | 1.3665 | 0.0409 | 4.0873 | −0.0298 | 0.4347 |

Between those rows, the 1.0×10¹⁷ holes per cm³ of a net doping of 10¹⁷ have this σ/τ, in the same unit:

```
    0.024721     0.002694     0.000076
    0.002694     0.007923    -0.000059
    0.000076    -0.000059     0.000837
```

Dividing by ne²/mₑ = 0.2818, also in that unit, gives 1/m in 1/mₑ:

```
    0.08773     0.00956     0.00027
    0.00956     0.02812    -0.00021
    0.00027    -0.00021     0.00297
```

Its principal masses are 11 along (0.99, 0.15, 0.00), over 30 along [0 1 0] and over 30 along [0 0 1]. The conductivity mass of grains side by side is their harmonic mean, 25.3 mₑ. The Fermi level lies 0.233 eV from the edge, inside the gap, where one parabolic band of free electrons would hold 3.09×10¹⁵ per cm³. The density-of-states mass is therefore (1.00×10¹⁷/3.09×10¹⁵)^(2/3) = 10.1 mₑ.

With four different tenths of the k-points left out of the fit, though never the two at the edges, the conductivity mass is 25.50, 25.30, 25.43 and 25.60. Its largest change, 0.35 mₑ, is taken as the error from the sampling.

For electrons at 300 K, BoltzTraP2 returned these densities and conductivities, with σ/τ in 10¹⁶ S/(m s):

| Fermi level into the band (eV) | Electrons per cm³ | xx | xy | xz | yy | yz | zz |
| --- | --- | --- | --- | --- | --- | --- | --- |
| −0.295 | 1.36×10¹⁶ | 0.0038 | 0.0002 | 0.0000 | 0.0013 | 0.0000 | 0.0002 |
| −0.275 | 2.95×10¹⁶ | 0.0081 | 0.0005 | 0.0001 | 0.0027 | 0.0000 | 0.0004 |
| −0.255 | 6.40×10¹⁶ | 0.0176 | 0.0011 | 0.0001 | 0.0059 | 0.0000 | 0.0009 |
| −0.235 | 1.39×10¹⁷ | 0.0382 | 0.0023 | 0.0003 | 0.0128 | 0.0000 | 0.0019 |
| −0.215 | 3.01×10¹⁷ | 0.0828 | 0.0049 | 0.0006 | 0.0276 | 0.0000 | 0.0040 |
| −0.195 | 6.52×10¹⁷ | 0.1795 | 0.0107 | 0.0012 | 0.0599 | 0.0000 | 0.0088 |
| −0.175 | 1.41×10¹⁸ | 0.3891 | 0.0232 | 0.0027 | 0.1297 | −0.0001 | 0.0190 |
| −0.155 | 3.06×10¹⁸ | 0.8429 | 0.0503 | 0.0058 | 0.2808 | −0.0002 | 0.0411 |
| −0.135 | 6.62×10¹⁸ | 1.8250 | 0.1086 | 0.0126 | 0.6071 | −0.0005 | 0.0890 |
| −0.115 | 1.43×10¹⁹ | 3.9459 | 0.2339 | 0.0273 | 1.3080 | −0.0011 | 0.1919 |
| −0.095 | 3.08×10¹⁹ | 8.5069 | 0.4999 | 0.0587 | 2.7986 | −0.0026 | 0.4117 |
| −0.075 | 6.59×10¹⁹ | 18.2271 | 1.0514 | 0.1250 | 5.9004 | −0.0064 | 0.8727 |

Between those rows, the 1.0×10¹⁷ electrons per cm³ of a net doping of 10¹⁷ have this σ/τ, in the same unit:

```
    0.027537     0.001644     0.000191
    0.001644     0.009187    -0.000007
    0.000191    -0.000007     0.001345
```

Dividing by ne²/mₑ = 0.2818, also in that unit, gives 1/m in 1/mₑ:

```
    0.09772     0.00584     0.00068
    0.00584     0.03260    -0.00003
    0.00068    -0.00003     0.00477
```

Its principal masses are 10 along [1 0 0], over 30 along [1 2 0] and over 30 along [0 0 1]. The conductivity mass of grains side by side is their harmonic mean, 22.2 mₑ. The Fermi level lies 0.243 eV from the edge, inside the gap, where one parabolic band of free electrons would hold 2.05×10¹⁵ per cm³. The density-of-states mass is therefore (1.00×10¹⁷/2.05×10¹⁵)^(2/3) = 13.3 mₑ.

With four different tenths of the k-points left out of the fit, though never the two at the edges, the conductivity mass is 22.27, 21.97, 22.13 and 22.32. Its largest change, 0.24 mₑ, is taken as the error from the sampling. BoltzTraP2's four fits and sums, for both carriers, took 14 s on 4 CPUs (AMD EPYC).

Hotter carriers reach further from the edge, where a band is no longer a parabola and other valleys begin:

| Carriers | T (K) | Lightest | Middle | Heaviest | Conductivity mass | Density-of-states mass |
| --- | --- | --- | --- | --- | --- | --- |
| holes | 300 | 11.2 | over 30 | over 30 | 25.3 | 10.1 |
| holes | 600 | 20.6 | over 30 | over 30 | over 30 | 8.51 |
| holes | 900 | 27.2 | over 30 | over 30 | over 30 | 7.28 |
| electrons | 300 | 10.2 | over 30 | over 30 | 22.2 | 13.3 |
| electrons | 600 | 11.3 | over 30 | over 30 | 27.5 | 10.1 |
| electrons | 900 | 15.2 | over 30 | over 30 | over 30 | 8.70 |

### The undoped crystal

A band holds carriers as N = 2(m kT/2πħ²)^(3/2) levels at its edge would, with m the density-of-states mass above. Heat then excites nᵢ = √(N_c N_v) exp(−E_g/2kT) of each kind. The gap is 1.655 eV, as these bands have it, with no hybrid's correction, which may make nᵢ too high, and is kept at its value for atoms at rest.

| T (K) | N_c (per cm³) | N_v (per cm³) | E_g/2kT | nᵢ (per cm³) | Fermi level above the valence top (eV) |
| --- | --- | --- | --- | --- | --- |
| 300 | 1.22×10²¹ | 8.11×10²⁰ | 32.01 | 1.25×10⁷ | 0.822 |
| 600 | 2.26×10²¹ | 1.76×10²¹ | 16.00 | 2.24×10¹⁴ | 0.821 |
| 900 | 3.35×10²¹ | 2.56×10²¹ | 10.67 | 6.81×10¹⁶ | 0.817 |

### Limits

A mass's error bar is its largest change when a tenth of the k-points is left out of the fit. That covers the sampling alone, and not the functional or the model. Spin–orbit coupling is left out of S4, though heavy elements make up much of a band edge in the run that relaxed the cell, so that side's mass is uncertain. No Boltzmann mobility is given for holes. The holes' conductivity mass is over 3 electron masses, so they would go only about an atomic spacing between collisions, and band transport doesn't describe them. No Boltzmann mobility is given for electrons. The electrons' conductivity mass is over 3 electron masses, so they would go only about an atomic spacing between collisions, and band transport doesn't describe them. Whether the crystal can be doped is a question for its defects.

## Thermoelectric transport in Nb5Ag3Cl28 (S4)

The bands are VASP's, in r²SCAN, with a Hubbard U where the polymorph has one.

The values are those of state S4, which stands for the polymorph. The bands, and any rates of scattering, are those of the calculation of the carriers.

### From the bands alone

The Seebeck coefficient S is the mean entropy that a carrier takes with it, over its charge. It depends on how the time between collisions changes with energy, and not on its size, so with few carriers, all of one kind, the bands nearly settle it. Rigid bands are filled to each doping. Two simple models show how much it hangs on the scattering: one time for all carriers, and a rate in proportion to the density of states, as sound waves give. σ/τ is the conductivity for each second of that one time. A mean S is tr(σS)/tr σ, in which each direction counts by its conductivity, so off-diagonal terms can put it outside the three entries shown. The second model's rate can turn the sign of S, which is that model's doing and no prediction. Where heat excites about as many carriers as the doping gives, electrons and holes cancel in S, which then hangs on the gap and on the ratio of their times.

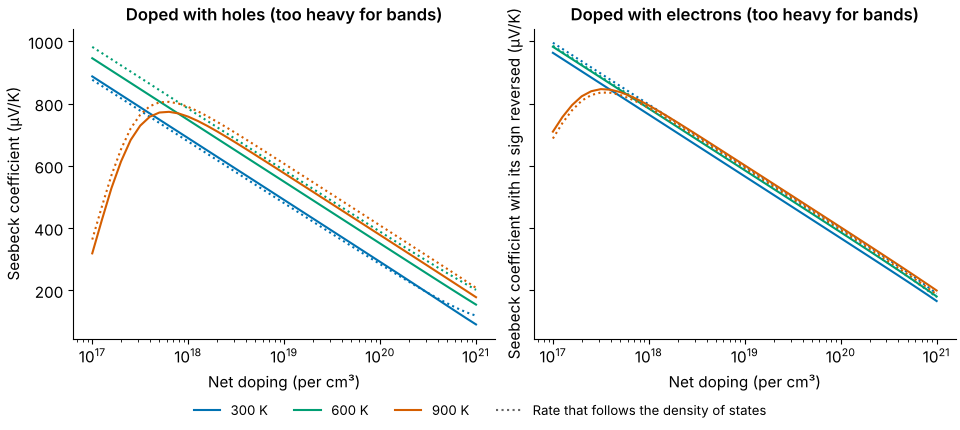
The Seebeck coefficient of Nb5Ag3Cl28 (S4) from its bands alone, for grains side by side. Solid lines give every carrier the same time between collisions, and dotted ones a rate of scattering in proportion to the density of states. Where the carriers are too heavy for bands, the values are only formal.

With holes, which are too heavy for band transport, so that these are formal values, BoltzTraP2's sums give the following, with S in μV/K:

| T (K) | Net doping per cm³ | Fermi level into the band (eV) | S xx | S yy | S zz | Mean S | Mean S in the second model | σ/τ (S/(m s)) |
| --- | --- | --- | --- | --- | --- | --- | --- | --- |
| 300 | 10¹⁷ | −0.233 | +889 | +889 | +904 | +888 | +877 | 1.12×10¹⁴ |
| 300 | 3×10¹⁷ | −0.204 | +795 | +794 | +809 | +793 | +782 | 3.35×10¹⁴ |
| 300 | 10¹⁸ | −0.173 | +691 | +691 | +706 | +689 | +679 | 1.12×10¹⁵ |
| 300 | 3×10¹⁸ | −0.145 | +596 | +596 | +611 | +595 | +584 | 3.34×10¹⁵ |
| 300 | 10¹⁹ | −0.114 | +492 | +492 | +507 | +491 | +480 | 1.11×10¹⁶ |
| 300 | 3×10¹⁹ | −0.085 | +397 | +398 | +413 | +396 | +386 | 3.30×10¹⁶ |
| 300 | 10²⁰ | −0.053 | +293 | +294 | +309 | +292 | +285 | 1.07×10¹⁷ |
| 300 | 3×10²⁰ | −0.022 | +197 | +199 | +214 | +196 | +196 | 2.94×10¹⁷ |
| 300 | 10²¹ | +0.018 | +90 | +96 | +110 | +91 | +119 | 7.22×10¹⁷ |
| 600 | 10¹⁷ | −0.505 | +952 | +928 | +958 | +946 | +983 | 6.05×10¹³ |
| 600 | 3×10¹⁷ | −0.449 | +858 | +834 | +864 | +851 | +888 | 1.81×10¹⁴ |
| 600 | 10¹⁸ | −0.386 | +754 | +730 | +760 | +748 | +784 | 6.04×10¹⁴ |
| 600 | 3×10¹⁸ | −0.330 | +659 | +635 | +665 | +653 | +690 | 1.81×10¹⁵ |
| 600 | 10¹⁹ | −0.267 | +556 | +531 | +561 | +549 | +586 | 6.03×10¹⁵ |
| 600 | 3×10¹⁹ | −0.210 | +461 | +437 | +467 | +455 | +492 | 1.80×10¹⁶ |
| 600 | 10²⁰ | −0.147 | +357 | +332 | +363 | +351 | +389 | 5.91×10¹⁶ |
| 600 | 3×10²⁰ | −0.087 | +263 | +236 | +268 | +256 | +297 | 1.70×10¹⁷ |
| 600 | 10²¹ | −0.015 | +163 | +126 | +166 | +154 | +202 | 4.90×10¹⁷ |
| 900 | 10¹⁷ | −0.764 | +312 | +476 | −168 | +319 | +363 | 8.70×10¹³ |
| 900 | 3×10¹⁷ | −0.698 | +723 | +747 | +543 | +721 | +757 | 1.52×10¹⁴ |
| 900 | 10¹⁸ | −0.608 | +764 | +735 | +774 | +758 | +790 | 4.52×10¹⁴ |
| 900 | 3×10¹⁸ | −0.523 | +685 | +650 | +719 | +678 | +709 | 1.34×10¹⁵ |
| 900 | 10¹⁹ | −0.430 | +583 | +547 | +620 | +576 | +607 | 4.46×10¹⁵ |
| 900 | 3×10¹⁹ | −0.344 | +488 | +453 | +526 | +482 | +513 | 1.34×10¹⁶ |
| 900 | 10²⁰ | −0.250 | +384 | +348 | +423 | +378 | +409 | 4.41×10¹⁶ |
| 900 | 3×10²⁰ | −0.162 | +290 | +252 | +330 | +283 | +314 | 1.29×10¹⁷ |
| 900 | 10²¹ | −0.057 | +185 | +141 | +233 | +178 | +208 | 3.90×10¹⁷ |

With four different tenths of the k-points left out of the fit, the mean S at 300 K and 10¹⁹ holes per cm³ is +490.2, +490.1, +491.0 and +491.8.

With electrons, which are too heavy for band transport, so that these are formal values, BoltzTraP2's sums give the following, with S in μV/K:

| T (K) | Net doping per cm³ | Fermi level into the band (eV) | S xx | S yy | S zz | Mean S | Mean S in the second model | σ/τ (S/(m s)) |
| --- | --- | --- | --- | --- | --- | --- | --- | --- |
| 300 | 10¹⁷ | −0.243 | −992 | −885 | −943 | −964 | −996 | 1.27×10¹⁴ |
| 300 | 3×10¹⁷ | −0.215 | −898 | −790 | −849 | −869 | −901 | 3.81×10¹⁴ |
| 300 | 10¹⁸ | −0.184 | −794 | −686 | −745 | −765 | −797 | 1.27×10¹⁵ |
| 300 | 3×10¹⁸ | −0.155 | −699 | −591 | −650 | −670 | −703 | 3.81×10¹⁵ |
| 300 | 10¹⁹ | −0.124 | −595 | −488 | −547 | −567 | −599 | 1.27×10¹⁶ |
| 300 | 3×10¹⁹ | −0.096 | −500 | −392 | −452 | −472 | −504 | 3.80×10¹⁶ |
| 300 | 10²⁰ | −0.064 | −396 | −287 | −349 | −368 | −400 | 1.26×10¹⁷ |
| 300 | 3×10²⁰ | −0.033 | −299 | −188 | −257 | −273 | −304 | 3.74×10¹⁷ |
| 300 | 10²¹ | +0.006 | −186 | −69 | −172 | −166 | −190 | 1.21×10¹⁸ |
| 600 | 10¹⁷ | −0.518 | −985 | −939 | −1077 | −983 | −986 | 1.03×10¹⁴ |
| 600 | 3×10¹⁷ | −0.462 | −890 | −845 | −982 | −888 | −891 | 3.08×10¹⁴ |
| 600 | 10¹⁸ | −0.399 | −786 | −741 | −878 | −785 | −788 | 1.03×10¹⁵ |
| 600 | 3×10¹⁸ | −0.343 | −692 | −646 | −783 | −690 | −693 | 3.08×10¹⁵ |
| 600 | 10¹⁹ | −0.280 | −588 | −543 | −680 | −586 | −589 | 1.03×10¹⁶ |
| 600 | 3×10¹⁹ | −0.223 | −493 | −448 | −585 | −491 | −494 | 3.07×10¹⁶ |
| 600 | 10²⁰ | −0.160 | −388 | −344 | −482 | −387 | −390 | 1.02×10¹⁷ |
| 600 | 3×10²⁰ | −0.101 | −291 | −250 | −389 | −291 | −292 | 3.03×10¹⁷ |
| 600 | 10²¹ | −0.029 | −178 | −149 | −291 | −181 | −178 | 9.62×10¹⁷ |
| 900 | 10¹⁷ | −0.785 | −709 | −588 | −948 | −710 | −688 | 1.20×10¹⁴ |
| 900 | 3×10¹⁷ | −0.719 | −839 | −811 | −970 | −846 | −835 | 2.50×10¹⁴ |
| 900 | 10¹⁸ | −0.629 | −786 | −785 | −891 | −795 | −786 | 7.80×10¹⁴ |
| 900 | 3×10¹⁸ | −0.544 | −697 | −698 | −799 | −705 | −697 | 2.32×10¹⁵ |
| 900 | 10¹⁹ | −0.451 | −593 | −596 | −695 | −602 | −594 | 7.74×10¹⁵ |
| 900 | 3×10¹⁹ | −0.365 | −499 | −501 | −601 | −507 | −499 | 2.32×10¹⁶ |
| 900 | 10²⁰ | −0.271 | −394 | −398 | −497 | −403 | −395 | 7.68×10¹⁶ |
| 900 | 3×10²⁰ | −0.183 | −298 | −304 | −402 | −307 | −298 | 2.27×10¹⁷ |
| 900 | 10²¹ | −0.081 | −188 | −206 | −295 | −200 | −188 | 7.12×10¹⁷ |

With four different tenths of the k-points left out of the fit, the mean S at 300 K and 10¹⁹ electrons per cm³ is −566.3, −566.0, −566.0 and −566.6.

### Limits

The error bar on a Seebeck coefficient from the bands alone is its largest change when a tenth of the k-points is left out of the fit. That covers the sampling alone, and not the functional or the model. Spin–orbit coupling is left out of S4, though heavy elements make up much of a band edge in the run that relaxed the cell, so that side's mass is uncertain. No power factor is given for holes. The holes' conductivity mass is over 3 electron masses, so they would go only about an atomic spacing between collisions, and band transport doesn't describe them. No power factor is given for electrons. The electrons' conductivity mass is over 3 electron masses, so they would go only about an atomic spacing between collisions, and band transport doesn't describe them. The holes are so heavy that they may hop, and the Seebeck coefficient of a band then doesn't apply. The electrons are so heavy that they may hop, and the Seebeck coefficient of a band then doesn't apply. The bands are taken as rigid, and as they are at 0 K. Whether the crystal can be doped so far, or survives these temperatures, isn't decided here.
